# Simulated properties of ScTl8FeBr12Cl2, polymorph S921

The nominal charges in ScTl8FeBr12Cl2 are Sc +3, Tl +1, Fe +3, Br -1 and Cl -1. A structure search gave the polymorphs and their orderings their names. “The learned potential” is the interatomic potential of that search. Our DFT code, like VASP, is a plane-wave DFT code. r²SCAN+EpsX is a hybrid whose share of exact exchange is set by the crystal's calculated ε∞. These logs supplement a report on the compound, whose other calculations supply the inputs that aren't derived here.

S921, an ordered state, as relaxed in r²SCAN+rVV10 with no U, in fractional coordinates:
P1; a 8.830, b 9.088, c 9.313, α 95.5, β 96.7, γ 94.2
Sc 0.693 0.824 0.728
Tl 0.897 0.282 0.997
Tl 0.095 0.714 0.004
Tl 0.252 0.583 0.514
Tl 0.763 0.424 0.488
Tl 0.863 0.918 0.348
Tl 0.461 0.260 0.903
Tl 0.137 0.089 0.650
Tl 0.537 0.736 0.106
Fe 0.308 0.174 0.275
Br 0.760 0.097 0.662
Br 0.419 0.276 0.528
Br 0.861 0.585 0.211
Br 0.184 0.083 0.018
Br 0.967 0.755 0.657
Br 0.044 0.247 0.342
Br 0.415 0.868 0.786
Br 0.247 0.913 0.342
Br 0.661 0.553 0.815
Br 0.346 0.438 0.189
Br 0.572 0.122 0.214
Br 0.135 0.419 0.792
Cl 0.591 0.726 0.476
Cl 0.804 0.912 0.982
Sc has 6 Br/Cl at 2.47–2.68 Å; Tl has 6 to 8 Br/Cl at 3.14–3.90 Å (uncounted ones from 3.87); Fe has 6 Br at 2.51–2.61 Å.
By those neighbours, no two Sc share an anion; the Tl polyhedra share corners, edges and faces with one another and form a three-dimensional network; no two Fe share an anion. All the bonds between cations and anions together form a three-dimensional network.

A calculation below may use another cell or other axes, or relax the structure again.

## Magnetism of ScTl8FeBr12Cl2, polymorph S921

These runs look for the magnetic ground state. They fix a Hubbard U, try several fillings of the open shells, and go on to compare spin orders where there are any to compare.

Starting structure, polymorph S921, as r²SCAN+rVV10 relaxed it
atoms  volume (Å³ an atom)
24     30.672

Our DFT code, linear response in r²SCAN+U, polymorph S921, in a first state, with U in = Fe 4.0 eV, cell repeated 1×1×1
Crystal: 24 atoms, lattice volume = 736.124 Å³
Fe (atom 3 and its equivalents): n₀ = 5.9402, χ₀ = -0.3183 eV⁻¹, χ = -0.1362 eV⁻¹, U = 4.201 eV

Our DFT code, linear response in r²SCAN+U, polymorph S921, in the lowest state of the search below, with U in = Fe 4.2 eV, cell repeated 1×1×1
Crystal: 24 atoms, lattice volume = 736.124 Å³
Fe (atom 3 and its equivalents): n₀ = 5.9355, χ₀ = -0.3091 eV⁻¹, χ = -0.1355 eV⁻¹, U = 4.143 eV

U by element, polymorph S921. The U used comes from the state before the last search, as the mean over that element's sites, and the last column is how far it moves when recalculated in that search's lowest state
element  U used (eV)  from             change (eV)
Fe       4.2          linear response  -0.06

Occupation-matrix control in r²SCAN+U, polymorph S921, Fe with 5 electrons: 5 of 5 starts converged (the shell has 1 high-spin filling), and the lowest 5 are listed
start                        above lowest (eV an ion)  gap (eV)  moments (μB)
↑ z2 xz yz x2-y2 xy, ↓ none  0.0000                    1.42      Fe +4.03
↑ xz yz x2-y2 xy, ↓ xy       0.4906                    0.00      Fe +3.56
↑ xz yz x2-y2 xy, ↓ xz       0.5082                    0.00      Fe +3.52
↑ xz yz xy, ↓ xz yz          1.8572                    0.09      Fe +1.86 Br |m| 0.00 to 0.11
↑ xz yz xy, ↓ xz xy          2.0336                    0.68      Fe +0.96

Our DFT code, U-ramping in r²SCAN+U, polymorph S921 (some columns)
ramp step   1: up U = 0.0000 eV  F+E_penalty+E_count = -134003.97874149 eV  (n_scf = 23, accepted)
ramp step   2: up U = 0.2500 eV  F+E_penalty+E_count = -134003.87919301 eV  (n_scf = 11, accepted)
ramp step   3: up U = 0.5000 eV  F+E_penalty+E_count = -134003.78088556 eV  (n_scf = 11, accepted)
ramp step   4: up U = 1.0000 eV  F+E_penalty+E_count = -134003.58802297 eV  (n_scf = 12, accepted)
ramp step   5: up U = 1.5000 eV  F+E_penalty+E_count = -134003.40016316 eV  (n_scf = 12, accepted)
ramp step   6: up U = 2.2500 eV  F+E_penalty+E_count = -134003.12756163 eV  (n_scf = 13, accepted)
ramp step   7: up U = 3.0000 eV  F+E_penalty+E_count = -134002.86540773 eV  (n_scf = 12, accepted)
ramp step   8: up U = 3.7500 eV  F+E_penalty+E_count = -134002.61275989 eV  (n_scf = 12, accepted)
ramp step   9: up U = 4.2000 eV  F+E_penalty+E_count = -134002.46527973 eV  (n_scf = 11, accepted)

The routes to the ground state at that U, polymorph S921. Each is named for its start, which the run is free to leave. The fillings tried have the nominal charge's count of electrons, or one within an electron of it. Where none of them beat the state that the search began with, an element's lowest filling is that state's
route                          E (eV)         gap (eV)  moments (μB)
lowest of all                  -134002.46528  1.423     Fe +4.03
each element's lowest filling  -134002.46528  1.423     Fe +4.03
Our code's search              -134002.46528  1.424     Fe +4.03
U-ramping                      -134002.46528  1.423     Fe +4.03

The state that goes on, after relaxation of the cell and atoms in r²SCAN+U+D4, polymorph S921
state      atoms  volume (Å³ an atom)  space group  E (eV)         gap (eV)  moments (μB)
filling 1  24     31.678               P1           -134005.01736  1.403     Fe +4.04

The primitive cell to which the supercells and wavevectors below refer, and its spins, polymorph S921
a =   8.9711  -0.0065   0.0499  (Å; length 8.971)
b =  -0.6371   9.0769  -0.0278  (Å; length 9.099)
c =  -0.9353  -0.9456   9.3345  (Å; length 9.429)
element  fractional position   moment (μB)
Fe       0.3064 0.1755 0.2770  +4.04

Collinear spin orders in r²SCAN+U, polymorph S921: the lowest 14 of 22, each against parallel spins in its own supercell (rows of the matrix on the primitive cell)
supercell    spins  above parallel (meV a primitive cell)  gap (eV)
101/011/002  ud     -1.028                                 1.50
110/020/001  ud     -0.958                                 1.51
120/040/001  uudd   -0.732                                 1.48
210/020/001  udud   -0.707                                 1.49
102/012/003  uud    -0.691                                 1.46
101/011/003  uud    -0.682                                 1.46
102/011/003  uud    -0.681                                 1.46
101/012/003  uud    -0.676                                 1.46
101/010/002  ud     -0.583                                 1.49
102/010/004  uudd   -0.556                                 1.49
101/011/004  uudd   -0.555                                 1.50
100/011/002  ud     -0.531                                 1.48
200/010/001  ud     -0.530                                 1.50
103/013/004  uudd   -0.529                                 1.46

The order that is called the lowest from here on, polymorph S921
ud in 101/011/002

Heisenberg fit, E = −Σ J s·s′ over pairs of unit spins within 14.35 Å, polymorph S921: 22 orders, rms energy 0.599 meV, rms miss of an order that is left out 0.015 meV
pair   distance (Å)  pairs a cell  J (meV)  error (meV)
Fe–Fe  8.97–8.97     1             -0.252   0.002
Fe–Fe  9.10–9.10     1             -0.224   0.002
Fe–Fe  9.43–9.43     1             -0.034   0.002
Fe–Fe  12.32–12.32   1             -0.009   0.002
Fe–Fe  12.39–12.39   1             -0.001   0.002
Fe–Fe  12.46–12.46   1             0.002    0.002
Fe–Fe  13.22–13.22   1             0.001    0.002
Fe–Fe  13.61–13.61   1             -0.001   0.002
Fe–Fe  13.72–13.72   1             -0.005   0.002

Our DFT code, HSE06, polymorph S921, the lowest order, run in supercell 101/011/002
Crystal: 48 atoms, lattice volume = 1520.562 Å³
Magnetization: 0.0000 μB (229.0000 up, 229.0000 down)
Absolute magnetization: 10.1538 μB (∫|ρ↑−ρ↓|, with the PAW one-centre terms)
E sigma→0 (E₀):  -267604.761098 eV

Our DFT code, HSE06, polymorph S921, a rival (uu in 101/011/002), run in supercell 101/011/002
Crystal: 48 atoms, lattice volume = 1520.562 Å³
Magnetization: 10.0000 μB (234.0000 up, 224.0000 down)
Absolute magnetization: 10.2182 μB (∫|ρ↑−ρ↓|, with the PAW one-centre terms)
E sigma→0 (E₀):  -267604.758677 eV

That rival above the lowest order, polymorph S921. It is the closest among the orders that fit one supercell with the lowest, kept their moments before the hybrid and differ from it in the fitted pairs' alignments. The hybrid's difference is rounded to a hundredth of a meV
functional  meV a primitive cell
r²SCAN+U    1.028
HSE06       1.210
other orders that lie below that rival in r²SCAN+U and weren't run in HSE06: 21, the nearest within 0.070 meV of the lowest

Classical Monte Carlo on the fitted couplings, without anisotropy, polymorph S921. The order parameter m is the root of the spins' share in their strongest wavevector, and the other columns are the largest cell's. χ is from the net moment's mean square with nothing subtracted, so in a cell with a net moment it grows with the cell
T (K)  m, 512 spins  m, 1000 spins  m, 3584 spins  C (k_B a spin)  χ (μB/T a spin)  net moment / saturation  wavevector
0.732  0.882         0.880          0.876          1.04            0.35             0.004                    0.5 0.5 0.5
0.971  0.838         0.835          0.831          1.20            0.303            0.004                    0.5 0.5 0.5
1.29   0.769         0.766          0.769          1.01            0.331            0.005                    0.5 0.5 0.5
1.71   0.661         0.669          0.660          1.35            0.385            0.007                    0.5 0.5 0.5
2.11   0.516         0.510          0.493          1.91            0.413            0.008                    0.5 0.5 0.5
2.81   0.227         0.189          0.108          0.94            0.42             0.009                    0.5 0.5 0.429
3.72   0.162         0.126          0.074          0.40            0.425            0.010                    0.5 0.5 0.429
4.94   0.143         0.106          0.062          0.22            0.371            0.011                    0.5 0.438 0.429

Peaks in that Monte Carlo, polymorph S921
spins  peak of m's variance (K)  maximum of smoothed C (K)  its height (k_B a spin)
512    2.27                      2.27                       1.79
1000   2.33                      2.27                       1.77
3584   2.28                      2.27                       1.73
peak of m's variance for 8 sets of couplings drawn from the fit's errors, each cooled through half as many temperatures, 512 spins (K): 2.38, 2.19, 2.32, 2.27, 2.23, 2.39, 2.19, 2.14
their standard deviation (K): 0.09
m at the lowest temperature (0.0816 K), from the smallest cell to the largest: 0.987, 0.987, 0.987
the largest cell's strongest wavevector at the 49 temperatures below the peak: 0.5 0.5 0.5 at 49
its highest m there: 0.987

The lowest order after its own relaxation in r²SCAN+U+D4, polymorph S921. A supercell has its own k-mesh, so this energy doesn't compare with the primitive cell's
state         atoms  volume (Å³ an atom)  space group  E (eV)         gap (eV)  moments (μB)
lowest order  48     31.678               P1           -268010.04441  1.5       Fe +4.04,-4.04



Our DFT code, the lowest of the runs with spin–orbit coupling, polymorph S921. Fully relativistic potentials give this energy a zero of its own.
r²SCAN+U gives a shell that isn't half full too little orbital moment, in an f shell by several times, so its orbital and total moments here are unreliable
Magnetization: |M| = 0.0000 μB,  M = (-0.0000, -0.0000, +0.0000) μB
E sigma→0 (E₀):  -267388.422758 eV
--- Hubbard shell moments (per corrected site; Tr N in electrons; μ in μ_B) ---
  shell 0 (Fe): Tr N=5.9325  μ_S=(+2.9332, -0.0093, -2.7792)  μ_L=(+0.0528, -0.0003, -0.0500)  μ=(+2.9859, -0.0096, -2.8293)
  shell 1 (Fe): Tr N=5.9325  μ_S=(-2.9332, +0.0093, +2.7792)  μ_L=(-0.0528, +0.0003, +0.0500)  μ=(-2.9859, +0.0096, +2.8293)

Classical Monte Carlo on the fitted couplings, with an anisotropy of 0.0000, 0.0509, 0.1067 meV a spin (the principal values over the cell's 2 spins), polymorph S921. The order parameter m is the root of the spins' share in their strongest wavevector, and the other columns are the largest cell's. χ is from the net moment's mean square with nothing subtracted, so in a cell with a net moment it grows with the cell
T (K)  m, 512 spins  m, 1000 spins  m, 3584 spins  C (k_B a spin)  χ (μB/T a spin)  net moment / saturation  wavevector
0.84   0.909         0.908          0.909          1.14            0.247            0.004                    0.5 0.5 0.5
1.11   0.875         0.874          0.873          1.34            0.323            0.005                    0.5 0.5 0.5
1.48   0.822         0.821          0.820          1.19            0.343            0.006                    0.5 0.5 0.5
1.96   0.737         0.731          0.729          1.43            0.34             0.007                    0.5 0.5 0.5
2.43   0.574         0.581          0.581          1.95            0.423            0.008                    0.5 0.5 0.5
3.22   0.198         0.154          0.091          0.68            0.429            0.009                    0.5 0.5 0.429
4.27   0.150         0.114          0.067          0.38            0.349            0.010                    0.5 0.5 0.429
5.28   0.138         0.105          0.061          0.23            0.328            0.011                    0.438 0.438 0.357

Peaks in that Monte Carlo, polymorph S921
spins  peak of m's variance (K)  maximum of smoothed C (K)  its height (k_B a spin)
512    2.66                      2.43                       2.63
1000   2.73                      2.6                        2.51
3584   2.78                      2.6                        2.24
peak of m's variance for 8 sets of couplings drawn from the fit's errors, each cooled through half as many temperatures, 512 spins (K): 2.78, 2.49, 2.72, 2.8, 2.76, 2.73, 2.67, 2.79
their standard deviation (K): 0.1
m at the lowest temperature (0.204 K), from the smallest cell to the largest: 0.980, 0.980, 0.979
the largest cell's strongest wavevector at the 38 temperatures below the peak: 0.5 0.5 0.5 at 38
its highest m there: 0.979

Our DFT code, high-frequency dielectric tensor by linear response in HSE06, polymorph S921, and the hybrid's share of exact exchange
  4.414    0.070   -0.213
  0.070    4.621    0.015
 -0.213    0.015    4.509
3 / trace = 3 / 13.544 = 0.222
Our DFT code warned that the k-mesh looks too coarse for this response.

On the structure relaxed in r2SCAN+EpsX+D4, polymorph S921 (48 atoms, P1, 32.362 Å³ an atom). The gaps are between the points of a coarse k-mesh, and so are upper limits
method and order                E (eV)         gap (eV)  net moment (μB)  moments (μB)
r2SCAN+EpsX+D4, lowest order    -267961.31657  3.36      0.0              Fe +4.10,-4.10 Br |m| 0.00 to 0.10
r2SCAN+EpsX+D4, parallel spins  -267961.31117  3.305     10.0             Fe +4.11,+4.11 Br |m| 0.00 to 0.10
HSE06+D4, lowest order          -267618.61001  2.457     0.0              Fe +4.04,-4.04 Br |m| 0.00 to 0.10

The lowest order's own cell after that relaxation, and its moments over 0.3 μB, polymorph S921
a =  -8.4392  -9.0467   0.0971  (Å; length 12.372)
b =   8.0998  -1.0387   9.3967  (Å; length 12.449)
c =  -1.6801   8.0684   9.3190  (Å; length 12.440)
element  fractional position   moment (μB)
Fe       0.9055 0.2155 0.0673  +4.10
Fe       0.4056 0.7155 0.5673  -4.10

### Limits

An order is the lowest only among the collinear ones that were tried, and on the one state of the open shells that they started from. Any temperature is for classical spins with fitted couplings. For an open f shell that isn't half filled, those leave out the shell's large anisotropy, and the temperature is no prediction.

## Charges and bonding of ScTl8FeBr12Cl2 in polymorph S921

It is one ordered structure, in space group P1.

Bader's analysis divides space at the surfaces across which the electron density has no gradient, so that each nucleus has a basin. The basins were found in the density of all electrons, rebuilt from the projector-augmented waves, with the weights of Yu and Trinkle in critic2. The smooth valence density was then added up in them, since a grid can't resolve the cusps at the nuclei.

The cell has 24 atoms, and these vectors in Å, which fix the axes x, y and z and all fractional coordinates: a₁ = (8.8300, -0.0237, -0.0555); a₂ = (-0.6441, 9.0650, -0.0223); a₃ = (-1.0278, -0.9449, 9.2074). The density is that of r²SCAN+rVV10 in VASP at 600 eV, on a 3×3×3 mesh of k-points, and is tabulated on a grid of 150×160×160 points. A Hubbard U − J of 2.5 eV on the d shell of Fe is added, as calculated in VASP for this composition, chosen within the range tried to match HSE06's moment, and the structure is kept as it was relaxed, without a U and with the relaxation's own spins. The spins are parallel, as in the relaxation, which need not be the lowest order.

```
       N       E                     dE             d eps       ncg     rms          rms(c)
DAV:   1     0.453409989489E+04    0.45341E+04   -0.11404E+05  8904   0.210E+03
DAV:   2     0.384381696099E+03   -0.41497E+04   -0.40183E+04 11436   0.858E+02
DAV:   3    -0.522842074934E+03   -0.90722E+03   -0.84711E+03 16324   0.528E+02
DAV:   4    -0.700866326700E+03   -0.17802E+03   -0.17170E+03 16576   0.214E+02
DAV:   5    -0.718780241110E+03   -0.17914E+02   -0.17638E+02 16560   0.757E+01
DAV:   6    -0.720395732322E+03   -0.16155E+01   -0.15953E+01 16360   0.209E+01    0.211E+01
DAV:   7    -0.647205132488E+03    0.73191E+02   -0.48004E+01 13552   0.872E+01    0.104E+01
DAV:   8    -0.644223510415E+03    0.29816E+01   -0.11463E+01 16024   0.595E+01    0.809E+00
DAV:   9    -0.644106635485E+03    0.11687E+00   -0.39190E+00 15088   0.782E+00    0.752E+00
DAV:  10    -0.644214352195E+03   -0.10772E+00   -0.19084E+00 14184   0.260E+01    0.510E+00
DAV:  11    -0.644151884876E+03    0.62467E-01   -0.14784E+00 14760   0.225E+01    0.262E+00
DAV:  12    -0.644115670286E+03    0.36215E-01   -0.31320E-01 15952   0.568E+00    0.167E+00
DAV:  13    -0.644128815647E+03   -0.13145E-01   -0.86197E-02 15232   0.213E+00    0.789E-01
DAV:  14    -0.644131531841E+03   -0.27162E-02   -0.14529E-02 13808   0.156E+00    0.564E-01
DAV:  15    -0.644133440918E+03   -0.19091E-02   -0.11440E-02 15848   0.140E+00    0.144E-01
DAV:  16    -0.644134052293E+03   -0.61138E-03   -0.24611E-03 14968   0.619E-01    0.121E-01
DAV:  17    -0.644134047716E+03    0.45764E-05   -0.31523E-04 13224   0.232E-01    0.753E-02
DAV:  18    -0.644134078243E+03   -0.30527E-04   -0.36003E-04 12400   0.169E-01    0.289E-02
DAV:  19    -0.644134122375E+03   -0.44131E-04   -0.49695E-05  9784   0.730E-02    0.158E-02
DAV:  20    -0.644134136137E+03   -0.13763E-04   -0.12022E-05  7344   0.441E-02    0.960E-03
DAV:  21    -0.644134143947E+03   -0.78097E-05   -0.58583E-06  6504   0.361E-02    0.572E-03
DAV:  22    -0.644134137278E+03    0.66693E-05   -0.40889E-06  6432   0.297E-02
   1 F= -.64413414E+03 E0= -.64413414E+03  d E =-.359761E-14  mag=     5.0000
```

This is critic2's table, with the atoms in order of atomic number. Volumes are in bohr³, each of 0.14818 Å³. The last column has the valence electrons in each basin, and the columns cp, ncp and mult, which label the sites, aren't used. Nor are Pop and Lap, the sums of the whole density and its Laplacian, which the cusps spoil.

```
* Integrated atomic properties
# Integrable properties 1 to 4
# Id   cp   ncp   Name  Z   mult     Volume            Pop             Lap          electrons
  1    1    1      Cl   17  --   1.95434056E+02  1.75673217E+01  4.96288081E-01  7.71766267E+00
  2    2    2      Cl   17  --   1.88858884E+02  1.75912743E+01  1.02433312E-01  7.72118721E+00
  3    3    3      Sc   21  --   6.89530266E+01  1.89960481E+01  2.48340111E-01  9.06293965E+00
  4    4    4      Fe   26  --   6.94503285E+01  2.62859992E+01 -6.20846751E-01  1.44902561E+01
  5    5    5      Br   35  --   2.41586133E+02  3.52009593E+01  4.04265468E-01  7.67441620E+00
  6    6    6      Br   35  --   2.14731409E+02  3.46417781E+01 -2.66239860E-01  7.58014941E+00
  7    7    7      Br   35  --   2.47606344E+02  3.48614823E+01  1.30235435E-01  7.65184264E+00
  8    8    8      Br   35  --   2.08613057E+02  3.45749007E+01 -4.50827301E-01  7.58937483E+00
  9    9    9      Br   35  --   2.23080159E+02  4.13301261E+01 -7.26502408E-01  7.67215669E+00
  10   10   10     Br   35  --   2.19738944E+02  3.42218332E+01  3.73819303E-01  7.61832901E+00
  11   11   11     Br   35  --   2.45280988E+02  3.58397797E+01  7.10676783E-01  7.67532590E+00
  12   12   12     Br   35  --   2.37040241E+02  3.58802034E+01  3.38966864E-01  7.60831967E+00
  13   13   13     Br   35  --   2.40852880E+02  3.43948469E+01  2.33170441E-01  7.68152873E+00
  14   14   14     Br   35  --   2.38124249E+02  4.03198715E+01 -1.28148304E+00  7.62391506E+00
  15   15   15     Br   35  --   2.39711945E+02  3.44972411E+01  3.88808028E-01  7.60415424E+00
  16   16   16     Br   35  --   2.48123227E+02  3.47621775E+01  7.16230553E-02  7.65858614E+00
  17   17   17     Tl   81  --   2.10823607E+02  7.51843882E+01 -3.13954290E-01  1.42988268E+01
  18   18   18     Tl   81  --   2.11423862E+02  7.69911086E+01 -1.38421823E-01  1.42971871E+01
  19   19   19     Tl   81  --   2.11169419E+02  7.87256532E+01  5.92521010E-01  1.42701866E+01
  20   20   20     Tl   81  --   2.10817267E+02  7.95929274E+01 -1.72366629E-02  1.42714936E+01
  21   21   21     Tl   81  --   1.93561116E+02  7.66322582E+01 -3.54913319E-01  1.43072465E+01
  22   22   22     Tl   81  --   2.05699262E+02  7.55771781E+01 -1.05689219E-04  1.43099187E+01
  23   23   23     Tl   81  --   1.89064278E+02  7.77055105E+01  2.39189288E-01  1.43260129E+01
  24   24   24     Tl   81  --   2.07864650E+02  7.73891541E+01 -1.59806038E-01  1.42889846E+01
------------------------------------------------------------------------------------------------
  Sum                            4.96760933E+03  1.12876402E+03 -2.99859582E-11  2.45000001E+02
```

critic2 took 11.8 s, reading the grids included, with 16 threads (AMD EPYC).

The basins hold 245.000 of the cell's 245 valence electrons, and fill 736.12 of its 736.12 Å³. An atom's charge is the valence count that the calculation gives it, less the electrons N in its basin. Its radius is that of a sphere of the basin's volume.

The moments are sums of VASP's spin density in soft-edged spheres round the atoms, as large as can be without overlapping (radii Fe 1.14 Å, Br 1.14 Å). They miss the spin between the spheres, so they can lie below VASP's projected moments.

| Site | Atoms | Fractional position | Valence | N | Charge (e) | Volume (Å³) | Radius (Å) | Moment in a sphere (μB) |
| --- | --- | --- | --- | --- | --- | --- | --- | --- |
| Sc | 1 | 0.693 0.824 0.728 | 11 | 9.063 | +1.937 | 10.22 | 1.35 | 0.00 |
| Tl1 | 1 | 0.897 0.282 0.997 | 15 | 14.299 | +0.701 | 31.24 | 1.95 | 0.00 |
| Tl2 | 1 | 0.095 0.714 0.004 | 15 | 14.297 | +0.703 | 31.33 | 1.96 | 0.00 |
| Tl3 | 1 | 0.252 0.583 0.514 | 15 | 14.270 | +0.730 | 31.29 | 1.95 | +0.01 |
| Tl4 | 1 | 0.763 0.424 0.488 | 15 | 14.271 | +0.729 | 31.24 | 1.95 | +0.01 |
| Tl5 | 1 | 0.863 0.918 0.348 | 15 | 14.307 | +0.693 | 28.68 | 1.90 | +0.01 |
| Tl6 | 1 | 0.461 0.260 0.903 | 15 | 14.310 | +0.690 | 30.48 | 1.94 | 0.00 |
| Tl7 | 1 | 0.137 0.089 0.650 | 15 | 14.326 | +0.674 | 28.02 | 1.88 | +0.01 |
| Tl8 | 1 | 0.537 0.736 0.106 | 15 | 14.289 | +0.711 | 30.80 | 1.94 | +0.01 |
| Fe | 1 | 0.308 0.174 0.275 | 16 | 14.490 | +1.510 | 10.29 | 1.35 | +4.06 |
| Br1 | 1 | 0.760 0.097 0.662 | 7 | 7.674 | -0.674 | 35.80 | 2.04 | 0.00 |
| Br2 | 1 | 0.419 0.276 0.528 | 7 | 7.580 | -0.580 | 31.82 | 1.97 | +0.10 |
| Br3 | 1 | 0.861 0.585 0.211 | 7 | 7.652 | -0.652 | 36.69 | 2.06 | 0.00 |
| Br4 | 1 | 0.183 0.083 0.018 | 7 | 7.589 | -0.589 | 30.91 | 1.95 | +0.08 |
| Br5 | 1 | 0.967 0.755 0.657 | 7 | 7.672 | -0.672 | 33.06 | 1.99 | 0.00 |
| Br6 | 1 | 0.044 0.247 0.342 | 7 | 7.618 | -0.618 | 32.56 | 1.98 | +0.08 |
| Br7 | 1 | 0.415 0.868 0.786 | 7 | 7.675 | -0.675 | 36.35 | 2.05 | 0.00 |
| Br8 | 1 | 0.247 0.913 0.342 | 7 | 7.608 | -0.608 | 35.13 | 2.03 | +0.10 |
| Br9 | 1 | 0.661 0.553 0.816 | 7 | 7.681 | -0.681 | 35.69 | 2.04 | 0.00 |
| Br10 | 1 | 0.346 0.438 0.189 | 7 | 7.624 | -0.624 | 35.29 | 2.03 | +0.08 |
| Br11 | 1 | 0.572 0.122 0.214 | 7 | 7.604 | -0.604 | 35.52 | 2.04 | +0.10 |
| Br12 | 1 | 0.136 0.419 0.792 | 7 | 7.659 | -0.659 | 36.77 | 2.06 | +0.01 |
| Cl1 | 1 | 0.591 0.726 0.476 | 7 | 7.718 | -0.718 | 28.96 | 1.91 | 0.00 |
| Cl2 | 1 | 0.804 0.912 0.982 | 7 | 7.721 | -0.721 | 27.99 | 1.88 | 0.00 |

For an error bar the charges were found again in r²SCAN+U with lighter settings: 500 eV, a 1×1×1 mesh, a grid of 128×128×128 points and no rVV10.

```
* Integrated atomic properties
# Integrable properties 1 to 4
# Id   cp   ncp   Name  Z   mult     Volume            Pop             Lap          electrons
  1    1    1      Cl   17  --   1.95523151E+02  1.79674122E+01  1.81663786E-02  7.71957998E+00
  2    2    2      Cl   17  --   1.88678997E+02  1.79016680E+01  7.08244895E-01  7.72146213E+00
  3    3    3      Sc   21  --   6.88443432E+01  1.82972917E+01  1.98952743E-01  9.04975436E+00
  4    4    4      Fe   26  --   6.92006336E+01  2.38367671E+01  2.13025497E-01  1.44783897E+01
  5    5    5      Br   35  --   2.41510889E+02  3.43712213E+01  9.72958026E-02  7.67952760E+00
  6    6    6      Br   35  --   2.14823962E+02  3.40011660E+01  4.16580594E-01  7.58040917E+00
  7    7    7      Br   35  --   2.47552348E+02  4.17888846E+01  8.35946912E-02  7.65799152E+00
  8    8    8      Br   35  --   2.08491386E+02  3.39772116E+01 -3.61725252E-01  7.58938692E+00
  9    9    9      Br   35  --   2.23164394E+02  3.48042377E+01 -1.95506073E-02  7.67496850E+00
  10   10   10     Br   35  --   2.19932481E+02  3.42466634E+01  1.25074644E-01  7.62045667E+00
  11   11   11     Br   35  --   2.45767127E+02  3.47173076E+01 -4.63226241E-01  7.68204311E+00
  12   12   12     Br   35  --   2.36973257E+02  3.51588347E+01  2.72560533E-01  7.61101586E+00
  13   13   13     Br   35  --   2.40467853E+02  3.40956262E+01  1.52883029E-01  7.68469723E+00
  14   14   14     Br   35  --   2.37837657E+02  3.59982959E+01  3.82330454E-01  7.62707164E+00
  15   15   15     Br   35  --   2.40243816E+02  3.40856478E+01 -7.21266164E-01  7.61092188E+00
  16   16   16     Br   35  --   2.48055767E+02  3.40902507E+01  2.03353259E-02  7.66395964E+00
  17   17   17     Tl   81  --   2.10637987E+02  7.72136894E+01 -6.56928997E-01  1.42930518E+01
  18   18   18     Tl   81  --   2.11247195E+02  7.36337722E+01 -6.86642425E-01  1.42925496E+01
  19   19   19     Tl   81  --   2.11322066E+02  7.57226234E+01 -1.06436346E-01  1.42703165E+01
  20   20   20     Tl   81  --   2.10881277E+02  7.31885298E+01  2.06548037E-02  1.42694947E+01
  21   21   21     Tl   81  --   1.93480847E+02  7.29060829E+01 -2.18088434E-01  1.43037301E+01
  22   22   22     Tl   81  --   2.05879448E+02  7.50591157E+01 -3.40063935E-03  1.43079485E+01
  23   23   23     Tl   81  --   1.89053269E+02  7.42892580E+01  5.37490927E-02  1.43238458E+01
  24   24   24     Tl   81  --   2.08039178E+02  7.48772298E+01  4.73816623E-01  1.42874268E+01
------------------------------------------------------------------------------------------------
  Sum                            4.96760933E+03  1.09622879E+03  7.25686178E-12  2.45000000E+02
```

critic2 took 5.9 s, reading the grids included, with 16 threads (AMD EPYC).

Then they were found with those settings in the hybrid HSE06, with no U.

```
       N       E                     dE             d eps       ncg     rms          rms(c)
DAV:   1    -0.101501167213E+03   -0.10150E+03   -0.46678E+00   800   0.122E+01    0.151E+00
DAV:   2    -0.101540317044E+03   -0.39150E-01   -0.27350E-01  1088   0.375E+00    0.132E+00
DAV:   3    -0.101534711526E+03    0.56055E-02   -0.16025E-02   880   0.864E-01    0.100E+00
DAV:   4    -0.101532324758E+03    0.23868E-02   -0.65848E-03   800   0.460E-01    0.768E-01
DAV:   5    -0.101531659368E+03    0.66539E-03   -0.23228E-03   672   0.276E-01    0.581E-01
DAV:   6    -0.101531341070E+03    0.31830E-03   -0.57199E-04   464   0.265E-01    0.436E-01
DAV:   7    -0.101531191983E+03    0.14909E-03   -0.67846E-04   416   0.231E-01    0.328E-01
DAV:   8    -0.101531131536E+03    0.60447E-04   -0.46917E-04   416   0.205E-01    0.246E-01
DAV:   9    -0.101531104936E+03    0.26600E-04   -0.26034E-04   384   0.195E-01    0.184E-01
DAV:  10    -0.101531099831E+03    0.51043E-05   -0.22654E-04   384   0.174E-01    0.139E-01
DAV:  11    -0.101531105407E+03   -0.55758E-05   -0.18209E-04   384   0.173E-01    0.104E-01
DAV:  12    -0.101531115518E+03   -0.10110E-04   -0.15592E-04   384   0.150E-01    0.780E-02
DAV:  13    -0.101531126558E+03   -0.11040E-04   -0.12282E-04   384   0.149E-01    0.583E-02
DAV:  14    -0.101531136527E+03   -0.99692E-05   -0.97917E-05   384   0.129E-01
   1 F= -.10153114E+03 E0= -.10153114E+03  d E =-.537952E-78  mag=     5.0000
```

```
* Integrated atomic properties
# Integrable properties 1 to 4
# Id   cp   ncp   Name  Z   mult     Volume            Pop             Lap          electrons
  1    1    1      Cl   17  --   1.95795616E+02  1.79839063E+01 -1.33548149E-02  7.73641123E+00
  2    2    2      Cl   17  --   1.88932943E+02  1.79183645E+01  7.27199223E-01  7.73809345E+00
  3    3    3      Sc   21  --   6.83710628E+01  1.82524775E+01  1.91088734E-01  9.00585827E+00
  4    4    4      Fe   26  --   7.01197692E+01  2.38589356E+01  2.24813467E-01  1.45000994E+01
  5    5    5      Br   35  --   2.42046977E+02  3.43877448E+01  1.02760519E-01  7.69647439E+00
  6    6    6      Br   35  --   2.14930810E+02  3.40047592E+01  4.11456285E-01  7.58359586E+00
  7    7    7      Br   35  --   2.48327226E+02  4.18047553E+01  7.36224514E-02  7.67373698E+00
  8    8    8      Br   35  --   2.08649161E+02  3.39819173E+01 -4.20171866E-01  7.59341645E+00
  9    9    9      Br   35  --   2.23708472E+02  3.48203415E+01 -3.22951206E-02  7.69121092E+00
  10   10   10     Br   35  --   2.20230115E+02  3.42538304E+01  1.23001302E-01  7.62681633E+00
  11   11   11     Br   35  --   2.46341268E+02  3.47339424E+01 -3.92985044E-01  7.69918462E+00
  12   12   12     Br   35  --   2.37180726E+02  3.51636095E+01  2.44599169E-01  7.61528508E+00
  13   13   13     Br   35  --   2.40996580E+02  3.41115673E+01  1.33770779E-01  7.70084668E+00
  14   14   14     Br   35  --   2.38095232E+02  3.60041700E+01  3.73256678E-01  7.63204185E+00
  15   15   15     Br   35  --   2.40452304E+02  3.40902540E+01 -7.20377246E-01  7.61477561E+00
  16   16   16     Br   35  --   2.48793014E+02  3.41056440E+01  2.26760925E-02  7.67944763E+00
  17   17   17     Tl   81  --   2.09878114E+02  7.71961515E+01 -5.84532973E-01  1.42756154E+01
  18   18   18     Tl   81  --   2.10486600E+02  7.36164260E+01 -6.67035972E-01  1.42754063E+01
  19   19   19     Tl   81  --   2.10562628E+02  7.57045911E+01 -1.11138254E-01  1.42527416E+01
  20   20   20     Tl   81  --   2.10135608E+02  7.31708740E+01  3.06569631E-02  1.42523020E+01
  21   21   21     Tl   81  --   1.92740644E+02  7.28891268E+01 -2.25531425E-01  1.42870043E+01
  22   22   22     Tl   81  --   2.05159390E+02  7.50419686E+01 -6.50109195E-03  1.42909911E+01
  23   23   23     Tl   81  --   1.88331560E+02  7.42732468E+01  6.13142272E-02  1.43081961E+01
  24   24   24     Tl   81  --   2.07343512E+02  7.48600482E+01  4.53707917E-01  1.42704481E+01
------------------------------------------------------------------------------------------------
  Sum                            4.96760933E+03  1.09622865E+03 -3.36307093E-11  2.45000000E+02
```

The error bar is the root of the sum of the squares of the two changes in each element's mean. It covers the settings and the choice between these two functionals, and not the choice of how to divide space.

| Element | First run (e) | Lighter settings (e) | HSE06 (e) | ± |
| --- | --- | --- | --- | --- |
| Sc | +1.937 | +1.950 | +1.994 | 0.046 |
| Tl | +0.704 | +0.706 | +0.723 | 0.017 |
| Fe | +1.510 | +1.522 | +1.500 | 0.025 |
| Br | -0.636 | -0.640 | -0.651 | 0.011 |
| Cl | -0.719 | -0.721 | -0.737 | 0.017 |

Hirshfeld's rule divides space otherwise. It shares the density at each point among the atoms in proportion to their free, neutral densities, and usually gives smaller charges. Here it was applied to the smooth valence density of the first run.

```
* Integrated atomic properties
# Integrable properties 1 to 4
# Id   cp   ncp   Name  Z   mult     Volume            Pop             Lap          electrons
  1    1    1      Cl   17  --   1.54562901E+02  1.70535283E+01 -1.13560829E+00  7.20746113E+00
  2    2    2      Cl   17  --   1.49427360E+02  1.70742310E+01 -1.14982553E+00  7.20760011E+00
  3    3    3      Sc   21  --   1.80107598E+02  2.06629052E+01  3.15430717E+00  1.06865259E+01
  4    4    4      Fe   26  --   1.32977708E+02  2.74949767E+01  1.63007592E+00  1.56557070E+01
  5    5    5      Br   35  --   1.95740978E+02  3.47013320E+01 -9.79225782E-01  7.18651897E+00
  6    6    6      Br   35  --   1.83836492E+02  3.42096796E+01 -7.56632836E-01  7.15933350E+00
  7    7    7      Br   35  --   2.01924077E+02  3.44601534E+01 -7.95060144E-01  7.25513640E+00
  8    8    8      Br   35  --   1.77964293E+02  3.41376225E+01 -7.75563430E-01  7.16286636E+00
  9    9    9      Br   35  --   1.83387527E+02  4.08258848E+01 -1.01080232E+00  7.17967779E+00
  10   10   10     Br   35  --   1.84006550E+02  3.37722085E+01 -8.26867324E-01  7.17856037E+00
  11   11   11     Br   35  --   1.98559658E+02  3.53447098E+01 -9.74227569E-01  7.19213628E+00
  12   12   12     Br   35  --   1.97274718E+02  3.54401407E+01 -7.90266301E-01  7.17867249E+00
  13   13   13     Br   35  --   1.94942089E+02  3.39003964E+01 -9.75788248E-01  7.19836441E+00
  14   14   14     Br   35  --   1.96496007E+02  3.98841700E+01 -8.11519112E-01  7.19742877E+00
  15   15   15     Br   35  --   1.99285641E+02  3.40627867E+01 -7.74156334E-01  7.18018725E+00
  16   16   16     Br   35  --   2.02396996E+02  3.43623075E+01 -7.98012055E-01  7.26321295E+00
  17   17   17     Tl   81  --   2.61051681E+02  7.56288469E+01  9.67908411E-01  1.47384031E+01
  18   18   18     Tl   81  --   2.61488010E+02  7.74335986E+01  9.62205181E-01  1.47351113E+01
  19   19   19     Tl   81  --   2.65063799E+02  7.91852309E+01  1.02612725E+00  1.47248977E+01
  20   20   20     Tl   81  --   2.64390551E+02  8.00492047E+01  1.01096240E+00  1.47230301E+01
  21   21   21     Tl   81  --   2.39551839E+02  7.70813258E+01  9.67290544E-01  1.47520639E+01
  22   22   22     Tl   81  --   2.52927486E+02  7.60138037E+01  9.29368131E-01  1.47412451E+01
  23   23   23     Tl   81  --   2.33116631E+02  7.81588507E+01  9.47712783E-01  1.47735229E+01
  24   24   24     Tl   81  --   2.57128742E+02  7.78261268E+01  9.57597483E-01  1.47223372E+01
------------------------------------------------------------------------------------------------
  Sum                            4.96760933E+03  1.12876402E+03  2.46546561E-10  2.45000001E+02
```

critic2 took 27.6 s, reading the grids included, with 16 threads (AMD EPYC).

| Element | Valence | Mean N | Hirshfeld charge (e) | Bader charge (e) |
| --- | --- | --- | --- | --- |
| Sc | 11 | 10.687 | +0.313 | +1.937 |
| Tl | 15 | 14.739 | +0.261 | +0.704 |
| Fe | 16 | 15.656 | +0.344 | +1.510 |
| Br | 7 | 7.194 | -0.194 | -0.636 |
| Cl | 7 | 7.208 | -0.208 | -0.719 |

The nominal charges are oxidation states that were assumed with the composition, and not calculated, so they need not be this structure's. Against them the mean Bader charges are Sc +1.94 for +3 (65%), Tl +0.70 for +1 (70%), Fe +1.51 for +3 (50%), Br -0.64 for -1 (64%) and Cl -0.72 for -1 (72%).

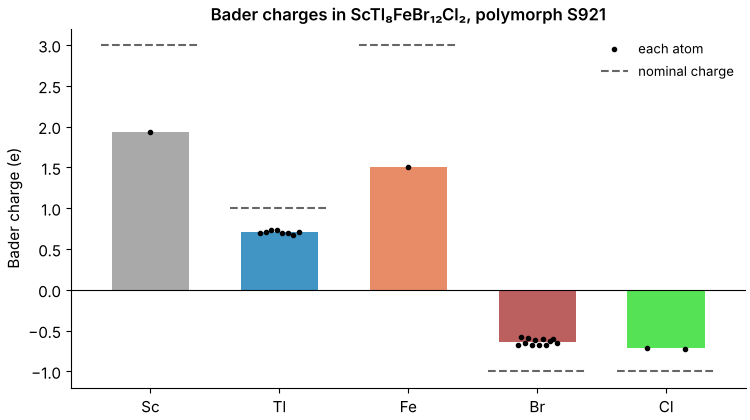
The Bader charge of each atom (dots) and each element's mean (bars), with the assumed nominal charges (dashed).

Neighbours are pairs with no third atom in the sphere that they span, and within 1.2 times either atom's nearest distance, with each distance scaled by the two covalent radii. A contact with under a fifth of the density of the densest one between the same elements is left out, as is one whose line dips twice. Along each pair's straight line the density of all electrons was interpolated, and its least value found. That lies close to the bond critical point of an unbent bond. It is low where closed shells touch, and higher where electrons are shared. Its place divides the distance into two radii.

| Pair | Distance (Å) | In the cell | Least density (e/Å³) | First radius (Å) | Second radius (Å) |
| --- | --- | --- | --- | --- | --- |
| Fe–Br2 | 2.507 | 1 | 0.401 | 1.10 | 1.40 |
| Fe–Br11 | 2.530 | 1 | 0.385 | 1.11 | 1.42 |
| Fe–Br8 | 2.542 | 1 | 0.374 | 1.12 | 1.42 |
| Fe–Br4 | 2.547 | 1 | 0.366 | 1.12 | 1.43 |
| Fe–Br6 | 2.604 | 1 | 0.330 | 1.15 | 1.46 |
| Fe–Br10 | 2.612 | 1 | 0.325 | 1.15 | 1.46 |
| Sc–Cl1 | 2.471 | 1 | 0.366 | 1.14 | 1.33 |
| Sc–Cl2 | 2.485 | 1 | 0.352 | 1.14 | 1.34 |
| Sc–Br7 | 2.627 | 1 | 0.320 | 1.16 | 1.47 |
| Sc–Br1 | 2.648 | 1 | 0.303 | 1.17 | 1.48 |
| Sc–Br9 | 2.678 | 1 | 0.284 | 1.18 | 1.50 |
| Sc–Br5 | 2.680 | 1 | 0.283 | 1.18 | 1.50 |
| Tl7–Br12 | 3.162 | 1 | 0.154 | 1.55 | 1.61 |
| Tl5–Br3 | 3.164 | 1 | 0.154 | 1.55 | 1.61 |
| Tl6–Br4 | 3.184 | 1 | 0.146 | 1.56 | 1.62 |
| Tl2–Br3 | 3.220 | 1 | 0.138 | 1.58 | 1.64 |
| Tl1–Br4 | 3.221 | 1 | 0.135 | 1.58 | 1.64 |
| Tl2–Br12 | 3.247 | 1 | 0.130 | 1.59 | 1.66 |
| Tl4–Br3 | 3.252 | 1 | 0.128 | 1.59 | 1.66 |
| Tl3–Br2 | 3.262 | 1 | 0.126 | 1.60 | 1.66 |
| Tl1–Br12 | 3.263 | 1 | 0.128 | 1.60 | 1.66 |
| Tl7–Br2 | 3.279 | 1 | 0.122 | 1.61 | 1.67 |
| Tl6–Br10 | 3.280 | 1 | 0.121 | 1.61 | 1.67 |
| Tl8–Br10 | 3.285 | 1 | 0.117 | 1.61 | 1.68 |
| Tl7–Br5 | 3.295 | 1 | 0.120 | 1.61 | 1.68 |
| Tl1–Br3 | 3.297 | 1 | 0.119 | 1.62 | 1.68 |
| Tl5–Br6 | 3.297 | 1 | 0.120 | 1.62 | 1.68 |
| Tl6–Br9 | 3.298 | 1 | 0.115 | 1.62 | 1.68 |
| Tl4–Br2 | 3.309 | 1 | 0.114 | 1.62 | 1.69 |
| Tl6–Br11 | 3.336 | 1 | 0.111 | 1.63 | 1.70 |
| Tl3–Br12 | 3.337 | 1 | 0.110 | 1.64 | 1.70 |
| Tl8–Br3 | 3.347 | 1 | 0.110 | 1.64 | 1.71 |
| Tl7–Br1 | 3.354 | 1 | 0.108 | 1.64 | 1.71 |
| Tl2–Br5 | 3.364 | 1 | 0.102 | 1.65 | 1.72 |
| Tl2–Br4 | 3.367 | 1 | 0.103 | 1.65 | 1.72 |
| Tl7–Br6 | 3.371 | 1 | 0.104 | 1.65 | 1.72 |
| Tl8–Br9 | 3.375 | 1 | 0.102 | 1.65 | 1.72 |
| Tl1–Br6 | 3.377 | 1 | 0.101 | 1.65 | 1.72 |
| Tl3–Br5 | 3.395 | 1 | 0.093 | 1.66 | 1.73 |
| Tl4–Br6 | 3.395 | 1 | 0.093 | 1.70 | 1.70 |
| Tl5–Br8 | 3.401 | 1 | 0.100 | 1.67 | 1.73 |
| Tl3–Br10 | 3.402 | 1 | 0.096 | 1.67 | 1.74 |
| Tl4–Br9 | 3.404 | 1 | 0.096 | 1.67 | 1.74 |
| Tl8–Br7 | 3.409 | 1 | 0.097 | 1.67 | 1.74 |
| Tl6–Br12 | 3.411 | 1 | 0.099 | 1.67 | 1.74 |
| Tl7–Br4 | 3.416 | 1 | 0.091 | 1.67 | 1.74 |
| Tl5–Br5 | 3.417 | 1 | 0.096 | 1.67 | 1.74 |
| Tl7–Br8 | 3.423 | 1 | 0.095 | 1.68 | 1.75 |
| Tl1–Br1 | 3.439 | 1 | 0.091 | 1.69 | 1.75 |
| Tl5–Br1 | 3.462 | 1 | 0.089 | 1.70 | 1.77 |
| Tl5–Br11 | 3.471 | 1 | 0.084 | 1.70 | 1.77 |
| Tl7–Br7 | 3.486 | 1 | 0.082 | 1.71 | 1.78 |
| Tl6–Br2 | 3.487 | 1 | 0.080 | 1.74 | 1.74 |
| Tl4–Br5 | 3.520 | 1 | 0.077 | 1.72 | 1.80 |
| Tl4–Br1 | 3.527 | 1 | 0.073 | 1.73 | 1.80 |
| Tl3–Br8 | 3.531 | 1 | 0.072 | 1.77 | 1.77 |
| Tl2–Br8 | 3.540 | 1 | 0.077 | 1.73 | 1.81 |
| Tl3–Br7 | 3.542 | 1 | 0.075 | 1.74 | 1.81 |
| Tl8–Br11 | 3.542 | 1 | 0.076 | 1.74 | 1.81 |
| Tl3–Br6 | 3.579 | 1 | 0.069 | 1.75 | 1.83 |
| Tl6–Br7 | 3.606 | 1 | 0.068 | 1.77 | 1.84 |
| Tl4–Br11 | 3.721 | 1 | 0.054 | 1.82 | 1.90 |
| Tl1–Br9 | 3.737 | 1 | 0.053 | 1.83 | 1.91 |
| Tl8–Br8 | 3.896 | 1 | 0.041 | 1.91 | 1.99 |
| Tl8–Cl2 | 3.142 | 1 | 0.131 | 1.57 | 1.57 |
| Tl4–Cl1 | 3.233 | 1 | 0.109 | 1.62 | 1.62 |
| Tl2–Cl2 | 3.238 | 1 | 0.107 | 1.62 | 1.62 |
| Tl3–Cl1 | 3.240 | 1 | 0.106 | 1.62 | 1.62 |
| Tl5–Cl1 | 3.273 | 1 | 0.102 | 1.64 | 1.64 |
| Tl5–Cl2 | 3.380 | 1 | 0.081 | 1.69 | 1.69 |
| Tl1–Cl2 | 3.392 | 1 | 0.080 | 1.70 | 1.70 |
| Tl8–Cl1 | 3.437 | 1 | 0.072 | 1.72 | 1.72 |
| Tl6–Fe | 3.987 | 1 | 0.051 | 1.95 | 2.03 |
| Tl5–Tl7 | 3.628 | 1 | 0.063 | 1.81 | 1.81 |
| Tl5–Tl8 | 3.634 | 1 | 0.060 | 1.82 | 1.82 |
| Tl6–Tl7 | 3.644 | 1 | 0.060 | 1.82 | 1.82 |
| Tl1–Tl6 | 3.828 | 1 | 0.048 | 1.91 | 1.91 |
| Tl2–Tl8 | 3.894 | 1 | 0.042 | 1.95 | 1.95 |
| Tl1–Tl2 | 4.171 | 1 | 0.027 | 2.09 | 2.09 |

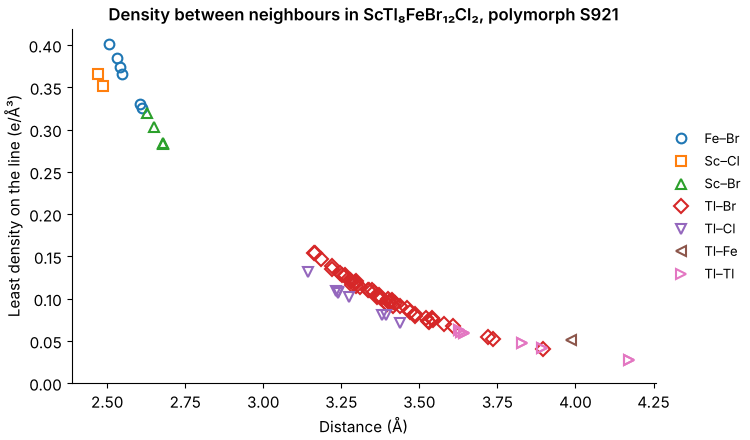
The least electron density on the straight line between each pair of neighbours, against their distance.

This is the density in e/Å³ along the densest contact of each pair of elements, against the share of the way from the first atom to the second.

| Share | Fe–Br, 2.51 Å | Sc–Cl, 2.47 Å | Sc–Br, 2.63 Å | Tl–Br, 3.16 Å | Tl–Cl, 3.14 Å | Tl–Fe, 3.99 Å | Tl–Tl, 3.63 Å |
| --- | --- | --- | --- | --- | --- | --- | --- |
| 0.15 | 18.3 | 8.28 | 7.75 | 15.8 | 16 | 7.51 | 10.4 |
| 0.20 | 7.88 | 5.63 | 4.92 | 6.06 | 6.22 | 2.21 | 3.39 |
| 0.25 | 3.07 | 3.1 | 2.5 | 2.3 | 2.37 | 0.747 | 1.2 |
| 0.30 | 1.28 | 1.53 | 1.16 | 0.959 | 0.985 | 0.297 | 0.495 |
| 0.35 | 0.647 | 0.762 | 0.573 | 0.456 | 0.461 | 0.137 | 0.232 |
| 0.40 | 0.439 | 0.451 | 0.361 | 0.25 | 0.243 | 0.0764 | 0.122 |
| 0.45 | 0.402 | 0.367 | 0.32 | 0.169 | 0.153 | 0.0546 | 0.0757 |
| 0.50 | 0.448 | 0.401 | 0.366 | 0.155 | 0.131 | 0.0508 | 0.0629 |
| 0.55 | 0.557 | 0.517 | 0.472 | 0.192 | 0.157 | 0.0566 | 0.0762 |
| 0.60 | 0.737 | 0.718 | 0.648 | 0.283 | 0.237 | 0.0689 | 0.123 |
| 0.65 | 0.998 | 1.01 | 0.905 | 0.452 | 0.399 | 0.0907 | 0.233 |
| 0.70 | 1.37 | 1.41 | 1.26 | 0.738 | 0.69 | 0.135 | 0.497 |
| 0.75 | 2.11 | 1.85 | 1.88 | 1.18 | 1.16 | 0.263 | 1.2 |
| 0.80 | 5.06 | 2.34 | 4.09 | 2.05 | 1.74 | 0.809 | 3.39 |
| 0.85 | 20.7 | 5.61 | 16.6 | 6.65 | 2.49 | 3.52 | 10.4 |

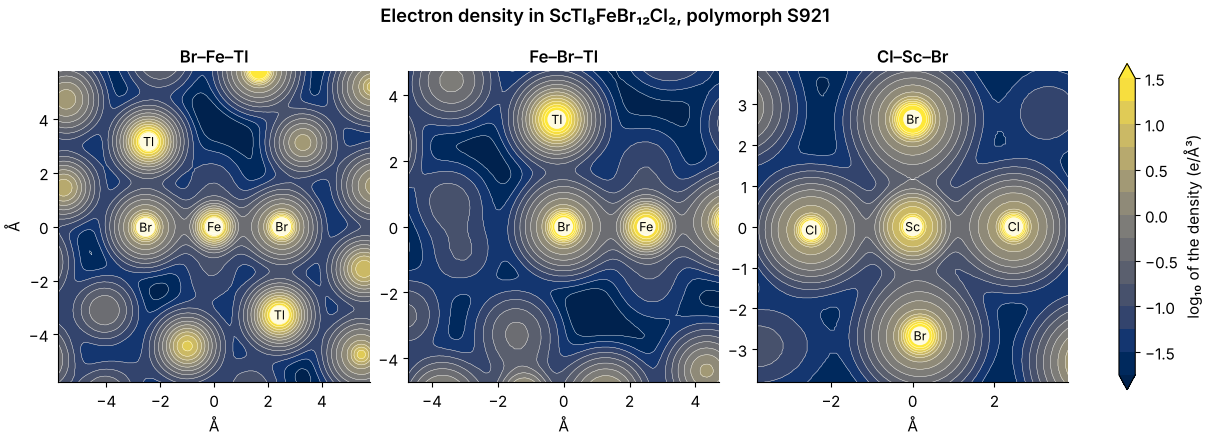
The density of all electrons in planes through Br–Fe–Tl, Fe–Br–Tl and Cl–Sc–Br, with contours a quarter of a decade apart. Atoms within 0.35 Å of a plane are labelled.

The electron localisation function, ELF, is near 1 where electrons pair, 0.5 in a uniform gas, and near 0 between closed shells. It was found from the smooth valence orbitals, as the mean of the two spins', on a grid of 54×54×56 points, so it is only qualitative near a nucleus, and means nothing inside the cores. These are its values along the same lines.

| Share | Fe–Br | Sc–Cl | Sc–Br | Tl–Br | Tl–Cl | Tl–Fe | Tl–Tl |
| --- | --- | --- | --- | --- | --- | --- | --- |
| 0.25 | 0.53 | 0.86 | 0.84 | 0.26 | 0.26 | 0.39 | 0.37 |
| 0.30 | 0.32 | 0.72 | 0.65 | 0.38 | 0.38 | 0.33 | 0.41 |
| 0.35 | 0.19 | 0.42 | 0.31 | 0.35 | 0.36 | 0.19 | 0.34 |
| 0.40 | 0.22 | 0.18 | 0.15 | 0.22 | 0.23 | 0.07 | 0.23 |
| 0.45 | 0.38 | 0.17 | 0.24 | 0.13 | 0.12 | 0.04 | 0.09 |
| 0.50 | 0.58 | 0.38 | 0.51 | 0.14 | 0.09 | 0.03 | 0.05 |
| 0.55 | 0.75 | 0.69 | 0.76 | 0.34 | 0.22 | 0.04 | 0.09 |
| 0.60 | 0.84 | 0.83 | 0.85 | 0.64 | 0.55 | 0.06 | 0.23 |
| 0.65 | 0.86 | 0.86 | 0.87 | 0.80 | 0.78 | 0.07 | 0.35 |
| 0.70 | 0.85 | 0.87 | 0.87 | 0.86 | 0.86 | 0.07 | 0.41 |
| 0.75 | 0.82 | 0.84 | 0.84 | 0.87 | 0.88 | 0.09 | 0.37 |

| Pair | Mean ELF where the density is least |
| --- | --- |
| Fe–Br | 0.34 |
| Sc–Cl | 0.19 |
| Sc–Br | 0.18 |
| Tl–Br | 0.09 |
| Tl–Cl | 0.07 |
| Tl–Fe | 0.03 |
| Tl–Tl | 0.04 |

Its maxima above 0.6 that lie over 0.45 Å from every nucleus mark bonding pairs, lone pairs, or the closed outer shell of an anion or a cation. One this close to a heavy atom can lie inside its core. In a void with almost no density the function is unreliable. Those over 0.5 Å beyond the nearest atom's covalent radius aren't listed. This is the highest beside each site.

| Nearest site | ELF | Fractional position | Distance (Å) | Next nearest | Its distance (Å) |
| --- | --- | --- | --- | --- | --- |
| Br10 | 0.90 | 0.259 0.444 0.143 | 0.84 | Fe | 2.89 |
| Br8 | 0.90 | 0.315 0.907 0.411 | 0.83 | Fe | 2.84 |
| Br2 | 0.90 | 0.500 0.241 0.536 | 0.80 | Fe | 2.78 |
| Br11 | 0.90 | 0.630 0.185 0.268 | 0.82 | Fe | 2.84 |
| Br4 | 0.90 | 0.148 0.000 0.018 | 0.79 | Tl2 | 2.59 |
| Br6 | 0.90 | 0.056 0.333 0.375 | 0.81 | Tl3 | 2.86 |
| Br9 | 0.90 | 0.741 0.537 0.857 | 0.79 | Sc | 3.01 |
| Br1 | 0.90 | 0.722 0.130 0.589 | 0.81 | Tl4 | 2.94 |
| Br5 | 0.89 | 0.963 0.667 0.625 | 0.83 | Tl4 | 2.82 |
| Cl2 | 0.89 | 0.815 0.000 0.000 | 0.80 | Tl1 | 2.62 |
| Br7 | 0.89 | 0.389 0.833 0.857 | 0.81 | Tl8 | 2.78 |
| Cl1 | 0.89 | 0.500 0.722 0.464 | 0.79 | Tl3 | 2.56 |
| Br12 | 0.89 | 0.093 0.444 0.714 | 0.84 | Tl3 | 2.80 |
| Br3 | 0.89 | 0.926 0.593 0.286 | 0.84 | Tl4 | 2.97 |
| Sc | 0.87 | 0.667 0.778 0.750 | 0.54 | Br9 | 2.19 |
| Fe | 0.68 | 0.315 0.222 0.268 | 0.45 | Br10 | 2.17 |

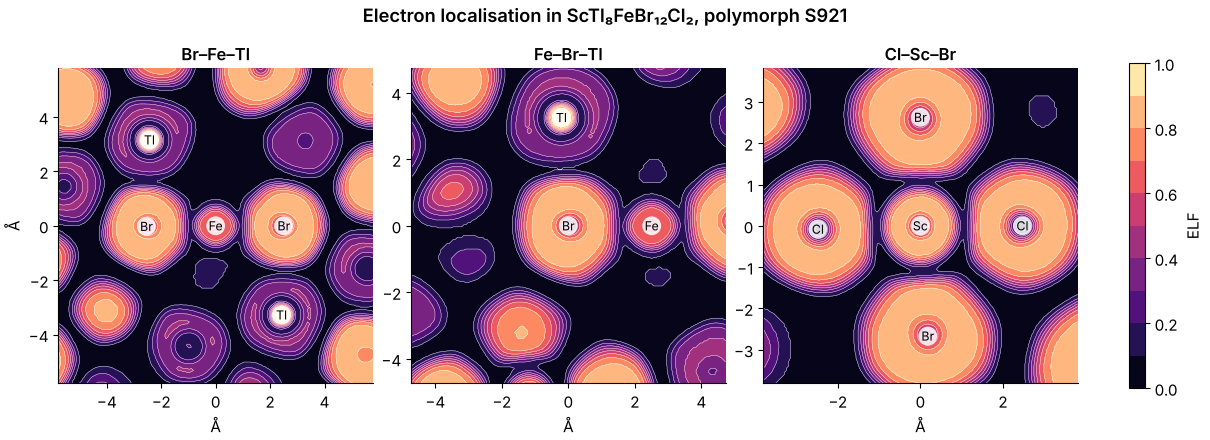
The electron localisation function of the valence electrons in planes through Br–Fe–Tl, Fe–Br–Tl and Cl–Sc–Br. Atoms within 0.35 Å of a plane are labelled, and values inside their cores mean nothing. Any specks or ragged edges where the density is low are numerical noise.

VASP averages an electron's electrostatic energy in the smooth density over a small sphere round each nucleus. Between atoms of one element, a lower energy tends to bind the core electrons more tightly. It isn't a core level, which also feels exchange and correlation, and the true shape of the atom's own shells inside its sphere. So calculated core levels can split by more or less. These are VASP's values in eV, with the atoms in order of atomic number.

```
 average (electrostatic) potential at core
       1-151.9488       2-152.0017       3-107.2540       4 -97.7615       5 -68.4963
       6 -68.6568       7 -68.0898       8 -68.6960       9 -68.5759      10 -68.6433
      11 -68.4600      12 -68.5853      13 -68.4374      14 -68.5036      15 -68.5899
      16 -68.0225      17 -57.0296      18 -57.0251      19 -56.9645      20 -56.9710
      21 -57.0832      22 -57.1495      23 -57.0008      24 -57.1892
```

| Site | Energy at the core (eV) | Below the element's mean (eV) | Madelung potential of the Bader charges (V) | Of the nominal charges (V) |
| --- | --- | --- | --- | --- |
| Sc | -107.254 | 0.00 | -14.42 | -21.85 |
| Tl1 | -57.030 | -0.02 | -5.46 | -8.07 |
| Tl2 | -57.025 | -0.03 | -5.46 | -8.11 |
| Tl3 | -56.965 | -0.09 | -5.87 | -8.47 |
| Tl4 | -56.971 | -0.08 | -5.86 | -8.51 |
| Tl5 | -57.083 | +0.03 | -5.03 | -7.33 |
| Tl6 | -57.150 | +0.10 | -5.01 | -7.40 |
| Tl7 | -57.001 | -0.05 | -4.94 | -7.43 |
| Tl8 | -57.189 | +0.14 | -5.19 | -7.46 |
| Fe | -97.761 | 0.00 | -12.06 | -22.22 |
| Br1 | -68.496 | +0.02 | +6.05 | +9.05 |
| Br2 | -68.657 | +0.18 | +5.04 | +9.25 |
| Br3 | -68.090 | -0.39 | +4.36 | +6.25 |
| Br4 | -68.696 | +0.22 | +5.17 | +9.42 |
| Br5 | -68.576 | +0.10 | +6.01 | +8.85 |
| Br6 | -68.643 | +0.16 | +5.37 | +9.21 |
| Br7 | -68.460 | -0.02 | +5.99 | +8.97 |
| Br8 | -68.585 | +0.11 | +5.30 | +9.45 |
| Br9 | -68.437 | -0.04 | +5.87 | +8.53 |
| Br10 | -68.504 | +0.02 | +5.15 | +8.83 |
| Br11 | -68.590 | +0.11 | +5.21 | +9.39 |
| Br12 | -68.022 | -0.46 | +4.32 | +6.10 |
| Cl1 | -151.949 | -0.03 | +6.73 | +9.67 |
| Cl2 | -152.002 | +0.03 | +6.83 | +9.84 |

The Madelung potentials are Ewald sums over point charges at the other nuclei. A higher one binds electrons more tightly, but it leaves out the atom's own charge and the shapes of its neighbours, so it need not follow small shifts. Their energy, E = ½ Σ qV, is -2.64 eV per atom with the Bader charges and -6.62 with the nominal ones.

## Thermal expansion and heat capacity of polymorph S921

The phonons here are calculated in the learned interatomic potential that was used for the structure search.

### Polymorph S921

The structure (P1, 24 atoms) was taken from DFT and relaxed again in the learned potential, since phonons need a structure at rest in the forces that are used. Its volume went from 30.672 to 30.260 Å³ per atom, a change of −1.3%, and the furthest that an atom moved within the cell was 0.076 Å. The conventional cell is then a = 8.826, b = 9.012 and c = 9.250 Å, with α = 95.3°, β = 96.1° and γ = 93.9°.

The force constants come from moving each of the 24 atoms of the primitive cell by ±0.02 Å along three axes, in a supercell of 192 atoms whose shortest repeat is 18.5 Å. On a mesh of 10×8×8 wave vectors, which avoids Γ, the frequencies reach 9.40 THz and average 2.62 THz. As interpolated, the lowest is imaginary, at 0.06i THz, and the 0.02% of the modes that are imaginary or under 0.1 THz are left out of every sum.

The softest interpolated modes were calculated again in supercells that hold their wave vectors, which are given in the conventional cell's reciprocal axes.

| q | Atoms in the supercell | Lowest mode as interpolated (THz) | Calculated directly (THz) |
| --- | --- | --- | --- |
| (−1/13, −1/13, −1/13) | 312 | 0.06i | 0.14 |

The harmonic modes give the following.

| T (K) | Heat capacity at a fixed cell (J/(K mol of atoms)) | Vibrational entropy (J/(K mol of atoms)) |
| --- | --- | --- |
| 50 | 15.92 | 14.50 |
| 100 | 21.24 | 27.54 |
| 150 | 23.03 | 36.54 |
| 200 | 23.80 | 43.29 |
| 250 | 24.19 | 48.64 |
| 300 | 24.41 | 53.07 |
| 350 | 24.54 | 56.85 |
| 400 | 24.63 | 60.13 |
| 450 | 24.70 | 63.04 |
| 500 | 24.74 | 65.64 |
| 600 | 24.80 | 70.16 |
| 700 | 24.84 | 73.98 |
| 800 | 24.86 | 77.30 |
| 900 | 24.88 | 80.23 |
| 1000 | 24.89 | 82.85 |

As a test, six supercells were drawn from the harmonic phonons' own distribution of displacements, with zero-point motion. This is the rms force that the harmonic constants miss in them, as a share of the whole, at the first of 100, 300 and 600 K where it passes 40%. A large share need not shift an element's mean frequency much.

| T (K) | All atoms of S921 | Cl | Sc | Fe | Br | Tl |
| --- | --- | --- | --- | --- | --- | --- |
| 300 | 39% | 37% | 25% | 40% | 38% | 48% |
| 600 | 58% | 45% | 37% | 49% | 57% | 71% |

Polymorph S921's thermal expansion couldn't be calculated. To first order, warming to 300 K would strain it by 0.2% in the mean and 6.2% along one direction, and that theory is used only up to 1.7% and 3%. On the 10×8×8 mesh that gives the expansion, which can miss softer modes between its points, its lowest interpolated branch reaches 0.06i THz, and so soft a branch can make the strains from warming far too large. With the force constants interpolated between the supercell's own wave vectors, S921 has imaginary modes down to 0.06i THz, which are left out of any sum that meets them. At q = (−1/13, −1/13, −1/13) in the conventional cell's reciprocal axes, interpolation gives 0.06i THz, and a supercell that holds that wave vector gives 0.14 THz. So that mode is an artefact of the interpolation. The potential has no spins, so magnetic order, its heat capacity and its coupling to the lattice are left out. In S921 58% of the rms force at 600 K isn't harmonic, so its values at that temperature and above are rough. For Tl in S921 48% of the rms force isn't harmonic at 300 K, so that element's motion is rough from there. No separate long-range electric term is added to the phonons, so the splitting of longitudinal from transverse optical modes is missing at Γ and rough near it. Values above room temperature assume that the phase survives.

## Inelastic neutron scattering of polymorph S921

The phonons here are calculated in the learned interatomic potential that was used for the structure search.

A neutron that creates a phonon loses that phonon's energy, so the scattering at each momentum transfer Q maps the spectrum. For one mode of angular frequency ω and eigenvector e, the strength is |Σ b·exp(−Q·U·Q/2)·(Q·e)/√m|²·(n + 1)·ħ/(2ω). Σ runs over the primitive cell's N atoms, b is the natural element's coherent scattering length in pymatgen's table, U the atom's mean square displacement, m its mass and n the mode's occupation. The dynamical matrix is taken at Q with the atoms' positions in its phases, so e already holds the phase factor through which the atoms interfere. S(Q, E) is the sum of the strengths in an energy bin, averaged over the directions of Q, and divided by N and by the bin's width. Modes under 0.1 THz are left out.

### Polymorph S921

The phonons are the learned potential's, from a supercell of 192 atoms. In each of 40 shells of Q, 0.25 1/Å thick, 100 vectors were drawn at random. The table gives S(Q, E) in thousandths of fm² per meV and atom, averaged over ranges of Q in 1/Å. Empty rows are skipped. Below the optical modes the scattering comes from few of the vectors, and is the least sure. Warming fills the low modes, but its thermal factor also weakens every one-phonon line, so the warm spectrum can lie under the cold one at high energies.

| Energy (meV) | 20 K, Q 0 to 2 | 20 K, Q 2 to 4 | 20 K, Q 4 to 6 | 20 K, Q 6 to 8 | 20 K, Q 8 to 10 | 300 K, Q 2 to 10 |
| --- | --- | --- | --- | --- | --- | --- |
| 0.0 to 1.0 | 2.1 | 29.7 | 180.5 | 375.9 | 337.9 | 766.9 |
| 1.0 to 2.0 | 16.2 | 230.7 | 562.8 | 1158.0 | 1615.1 | 1875.9 |
| 2.0 to 3.0 | 23.0 | 247.4 | 613.5 | 1051.1 | 1649.9 | 1452.7 |
| 3.0 to 4.0 | 28.9 | 243.1 | 605.8 | 1110.5 | 1607.0 | 1245.4 |
| 4.0 to 5.1 | 19.4 | 165.4 | 409.7 | 762.8 | 1058.5 | 768.4 |
| 5.1 to 6.1 | 15.6 | 119.8 | 313.8 | 557.0 | 802.5 | 505.3 |
| 6.1 to 7.1 | 15.0 | 109.1 | 273.0 | 477.9 | 660.6 | 399.5 |
| 7.1 to 8.1 | 14.8 | 109.9 | 288.5 | 477.5 | 709.8 | 419.1 |
| 8.1 to 9.1 | 12.0 | 87.3 | 214.0 | 379.3 | 545.3 | 307.1 |
| 9.1 to 10.1 | 9.9 | 64.4 | 157.5 | 288.2 | 417.1 | 203.5 |
| 10.1 to 11.1 | 7.4 | 50.7 | 130.1 | 228.8 | 320.0 | 151.0 |
| 11.1 to 12.1 | 7.4 | 51.8 | 135.7 | 230.5 | 333.9 | 152.5 |
| 12.1 to 13.1 | 5.2 | 32.7 | 86.4 | 142.9 | 205.1 | 88.2 |
| 13.1 to 14.2 | 4.5 | 33.8 | 87.4 | 150.6 | 232.2 | 96.7 |
| 14.2 to 15.2 | 4.1 | 35.9 | 88.9 | 154.0 | 228.1 | 94.7 |
| 15.2 to 16.2 | 6.9 | 54.1 | 137.2 | 233.8 | 341.8 | 133.0 |
| 16.2 to 17.2 | 7.7 | 74.7 | 183.5 | 299.8 | 441.2 | 187.1 |
| 17.2 to 18.2 | 0.4 | 3.5 | 7.1 | 15.1 | 20.4 | 7.6 |
| 18.2 to 19.2 | 7.7 | 48.9 | 126.9 | 222.5 | 314.1 | 118.8 |
| 19.2 to 20.2 | 2.6 | 16.3 | 45.4 | 84.6 | 107.2 | 44.1 |
| 20.2 to 21.2 | 1.6 | 8.1 | 22.3 | 36.7 | 61.2 | 20.0 |
| 22.2 to 23.2 | 1.9 | 8.5 | 26.8 | 42.1 | 70.4 | 23.7 |
| 23.2 to 24.3 | 2.7 | 11.6 | 28.9 | 58.0 | 82.7 | 28.4 |
| 24.3 to 25.3 | 1.3 | 6.8 | 17.5 | 30.0 | 45.3 | 15.6 |
| 25.3 to 26.3 | 2.3 | 11.1 | 26.8 | 56.5 | 83.4 | 26.5 |
| 26.3 to 27.3 | 0.5 | 2.6 | 6.5 | 12.5 | 17.0 | 5.9 |
| 28.3 to 29.3 | 0.6 | 2.8 | 11.5 | 15.7 | 22.9 | 8.2 |
| 29.3 to 30.3 | 2.8 | 18.9 | 47.9 | 85.6 | 137.6 | 41.5 |
| 30.3 to 31.3 | 5.6 | 32.0 | 80.7 | 153.0 | 223.6 | 67.6 |
| 31.3 to 32.3 | 2.2 | 13.2 | 34.5 | 60.8 | 91.3 | 29.3 |
| 32.3 to 33.4 | 0.0 | 0.2 | 0.3 | 0.2 | 1.2 | 0.3 |
| 37.4 to 38.4 | 2.1 | 10.3 | 22.2 | 52.3 | 72.7 | 19.5 |
| 38.4 to 39.4 | 2.7 | 8.9 | 27.1 | 51.1 | 78.5 | 20.4 |

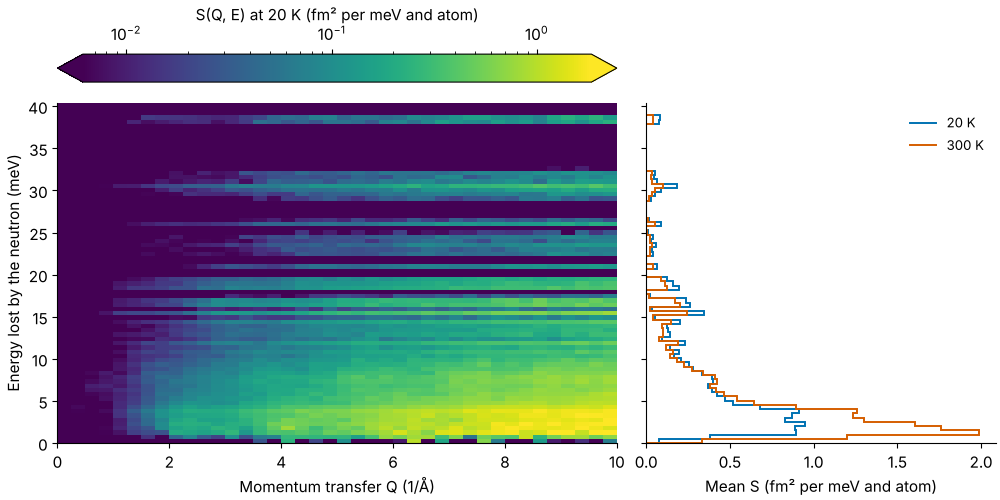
The coherent one-phonon scattering by a powder of S921 at 20 K (left, on a logarithmic scale), and its mean over Q from 2 to 10 1/Å at two temperatures (right). The speckle comes from sampling 100 vectors in each shell of Q.

These are the peaks of the mean spectrum at 20 K. A peak is a bin, 0.51 meV wide, that stands over three combined standard errors above the dip between it and any higher one. The search starts after the first bin that lies wholly above 0.1 THz, and at most the ten highest are listed.

| Energy (meV) | THz | S (fm² per meV and atom) | Standard error of S over ten batches of directions |
| --- | --- | --- | --- |
| 2.3 | 0.55 | 0.9501 | ±0.0337 |
| 3.8 | 0.92 | 0.9104 | ±0.0150 |
| 7.3 | 1.77 | 0.3992 | ±0.0055 |
| 10.9 | 2.63 | 0.1986 | ±0.0034 |
| 11.9 | 2.87 | 0.2327 | ±0.0056 |
| 14.4 | 3.48 | 0.1996 | ±0.0026 |
| 15.4 | 3.73 | 0.3471 | ±0.0038 |
| 16.4 | 3.97 | 0.2638 | ±0.0081 |
| 18.4 | 4.46 | 0.1951 | ±0.0046 |
| 30.6 | 7.39 | 0.1826 | ±0.0024 |

### Limits

As a test, six supercells were drawn from the harmonic phonons' own distribution of displacements, with zero-point motion. This is the rms force that the harmonic constants miss in them, as a share of the whole, at the first of 100, 300 and 600 K where it passes 40%. A large share need not shift an element's mean frequency much.

| T (K) | All atoms of S921 | Cl | Sc | Fe | Br | Tl |
| --- | --- | --- | --- | --- | --- | --- |
| 300 | 39% | 37% | 25% | 40% | 38% | 48% |
| 600 | 58% | 45% | 37% | 49% | 57% | 71% |

The bars cover the sampling alone. Incoherent scattering, absorption, scattering by several phonons and the modes' widths are left out, as is which Q and E an instrument can reach. With the force constants interpolated between the supercell's own wave vectors, S921 has imaginary modes down to 0.06i THz, which are left out of any sum that meets them. At q = (−1/13, −1/13, −1/13) in the conventional cell's reciprocal axes, interpolation gives 0.06i THz, and a supercell that holds that wave vector gives 0.14 THz. So that mode is an artefact of the interpolation. In S921 58% of the rms force at 600 K isn't harmonic, so its values at that temperature and above are rough. For Tl in S921 48% of the rms force isn't harmonic at 300 K, so that element's motion is rough from there. No separate long-range electric term is added to the phonons, so the splitting of longitudinal from transverse optical modes is missing at Γ and rough near it. The potential has no spins, and magnetic scattering is left out.

## Powder patterns and thermal motion of polymorph S921

DFT here is VASP in r²SCAN+rVV10.

The phonons here are calculated in the learned interatomic potential that was used for the structure search.

A powder pattern is how a laboratory would recognise the phase. The lines' places follow from the cell by Bragg's law, λ = 2d sin θ, and their strengths from the structure factor F = Σ f·exp(−2π² g·U·g)·exp(2πi g·r), summed over the atoms. Here g is the reciprocal vector of length 1/d, r an atom's place, U its tensor of mean square displacements, and f its scattering strength. For X-rays f starts at the atomic number and falls with sin θ/λ, and for neutrons it's a fixed length, which doesn't grow with the atomic number. Both come from standard tables for neutral, natural atoms. The wavelength is set to λ = 1.5406 Å (copper Kα₁) throughout.

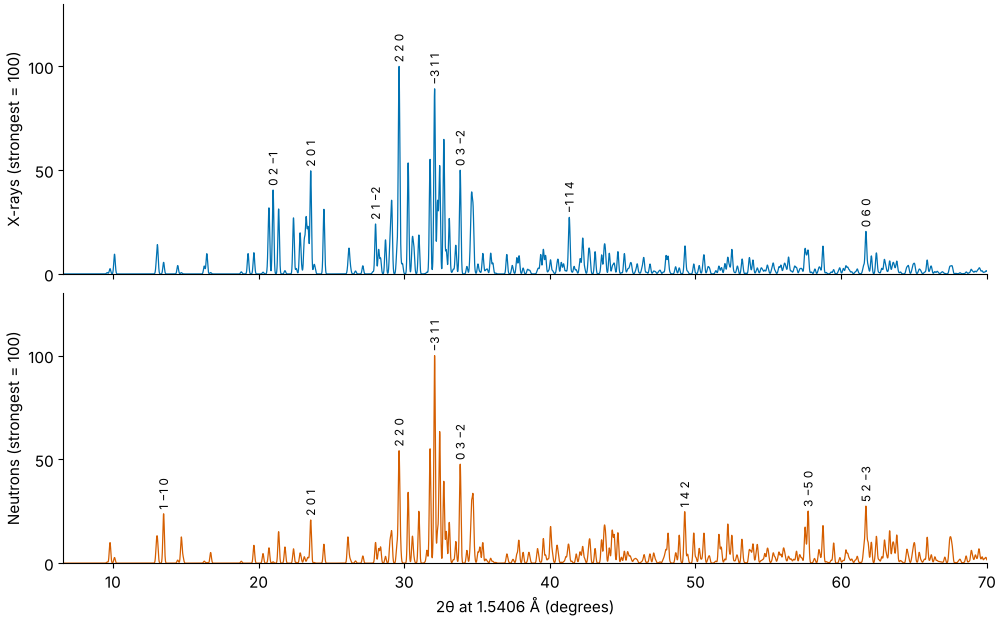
The calculated powder pattern of S921, for X-rays (top) and neutrons (bottom). Lines are given a full width of 0.12°, and some strong peaks are labelled, in the conventional cell of S921, by the reflection that adds the most at their top.

### Polymorph S921

DFT's static cell, in P1, has a = 8.830, b = 9.088 and c = 9.313 Å, with α = 95.5°, β = 96.7° and γ = 94.2°. No thermal expansion could be calculated for it, so that cell is used, and a warm sample's lines would shift.

#### Thermal motion

An atom of mass m has U = Σ E·e·e*/(m·ω²), averaged over the mesh's wave vectors and summed over the branches, where E is a mode's energy with its zero-point part and e the atom's part of its eigenvector. These come from the learned potential's harmonic phonons, on a mesh of 10×8×8. A finite mesh misses a little of the longest waves' motion. At 300 K the distinct sites have the following, in Å², with B = 8π²U for the mean.

| Element and Wyckoff letter | x | y | z | Least U | Middle | Greatest | Mean U | B |
| --- | --- | --- | --- | --- | --- | --- | --- | --- |
| Cl a | 0.5907 | 0.7258 | 0.4765 | 0.0205 | 0.0256 | 0.0411 | 0.0291 | 2.30 |
| Cl a | 0.8039 | 0.9117 | 0.9825 | 0.0203 | 0.0223 | 0.0316 | 0.0247 | 1.95 |
| Sc a | 0.6933 | 0.8242 | 0.7283 | 0.0177 | 0.0200 | 0.0223 | 0.0200 | 1.58 |
| Fe a | 0.3079 | 0.1739 | 0.2749 | 0.0186 | 0.0219 | 0.0235 | 0.0213 | 1.68 |
| Br a | 0.7596 | 0.0967 | 0.6624 | 0.0184 | 0.0333 | 0.0350 | 0.0289 | 2.28 |
| Br a | 0.4188 | 0.2756 | 0.5281 | 0.0198 | 0.0260 | 0.0407 | 0.0288 | 2.28 |
| Br a | 0.8608 | 0.5850 | 0.2111 | 0.0229 | 0.0301 | 0.0826 | 0.0452 | 3.57 |
| Br a | 0.1835 | 0.0825 | 0.0181 | 0.0198 | 0.0209 | 0.0289 | 0.0232 | 1.83 |
| Br a | 0.9667 | 0.7551 | 0.6569 | 0.0172 | 0.0255 | 0.0357 | 0.0261 | 2.06 |
| Br a | 0.0435 | 0.2474 | 0.3422 | 0.0181 | 0.0250 | 0.0316 | 0.0249 | 1.97 |
| Br a | 0.4149 | 0.8680 | 0.7860 | 0.0176 | 0.0349 | 0.0522 | 0.0349 | 2.75 |
| Br a | 0.2474 | 0.9132 | 0.3418 | 0.0182 | 0.0292 | 0.0360 | 0.0278 | 2.20 |
| Br a | 0.6607 | 0.5525 | 0.8155 | 0.0181 | 0.0309 | 0.0692 | 0.0394 | 3.11 |
| Br a | 0.3464 | 0.4378 | 0.1888 | 0.0182 | 0.0276 | 0.0737 | 0.0399 | 3.15 |
| Br a | 0.5721 | 0.1225 | 0.2141 | 0.0190 | 0.0357 | 0.0473 | 0.0340 | 2.68 |
| Br a | 0.1355 | 0.4189 | 0.7918 | 0.0206 | 0.0291 | 0.0968 | 0.0488 | 3.86 |
| Tl a | 0.8967 | 0.2822 | 0.9970 | 0.0318 | 0.0429 | 0.0508 | 0.0418 | 3.30 |
| Tl a | 0.0948 | 0.7143 | 0.0042 | 0.0323 | 0.0435 | 0.0520 | 0.0426 | 3.36 |
| Tl a | 0.2519 | 0.5833 | 0.5136 | 0.0282 | 0.0354 | 0.0840 | 0.0492 | 3.88 |
| Tl a | 0.7628 | 0.4244 | 0.4879 | 0.0281 | 0.0324 | 0.1197 | 0.0601 | 4.74 |
| Tl a | 0.8635 | 0.9176 | 0.3483 | 0.0271 | 0.0346 | 0.0436 | 0.0351 | 2.77 |
| Tl a | 0.4614 | 0.2603 | 0.9032 | 0.0263 | 0.0399 | 0.0773 | 0.0479 | 3.78 |
| Tl a | 0.1370 | 0.0889 | 0.6495 | 0.0260 | 0.0309 | 0.0427 | 0.0332 | 2.62 |
| Tl a | 0.5368 | 0.7358 | 0.1061 | 0.0276 | 0.0473 | 0.0704 | 0.0484 | 3.83 |

| T (K) | Mean U of Cl | Mean U of Sc | Mean U of Fe | Mean U of Br | Mean U of Tl |
| --- | --- | --- | --- | --- | --- |
| 0 | 0.0040 | 0.0025 | 0.0025 | 0.0031 | 0.0026 |
| 100 | 0.0099 | 0.0073 | 0.0077 | 0.0116 | 0.0151 |
| 200 | 0.0182 | 0.0136 | 0.0144 | 0.0225 | 0.0299 |
| 300 | 0.0269 | 0.0200 | 0.0213 | 0.0335 | 0.0448 |
| 400 | 0.0357 | 0.0265 | 0.0283 | 0.0446 | 0.0597 |
| 600 | 0.0533 | 0.0395 | 0.0423 | 0.0667 | 0.0895 |
| 900 | 0.0797 | 0.0591 | 0.0633 | 0.1000 | 0.1342 |

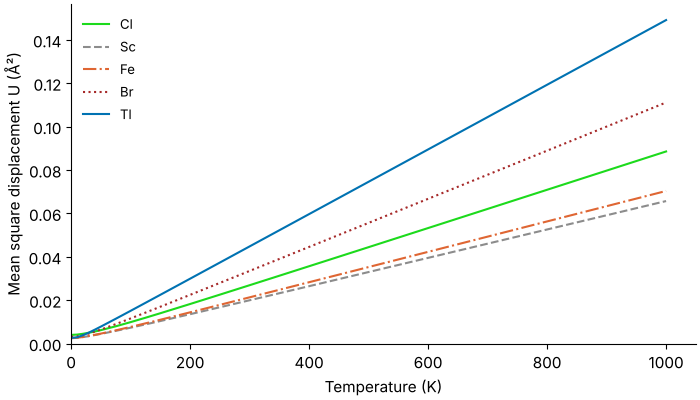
The harmonic mean square displacement along one direction in S921, averaged over directions and over each element's atoms. What remains at 0 K is zero-point motion.

#### The strongest X-ray line, worked through

For 2 2 0, d = 3.0106 Å, so 2θ = 29.65° and sin θ/λ = 0.1661 per Å. Each element's sum is over its atoms in the calculated cell of 24, and holds their phases and thermal factors.

| Element | f (electrons) | Sum, real part | Imaginary part |
| --- | --- | --- | --- |
| Cl | 13.06 | −1.493 | −0.293 |
| Sc | 16.14 | 0.934 | 0.209 |
| Fe | 21.24 | 0.928 | −0.217 |
| Br | 29.32 | −5.841 | 0.447 |
| Tl | 71.57 | −5.811 | −0.091 |

Adding f times each sum gives |F| = 571.8 electrons. The line's strength is |F|² times the number of equivalent reflections, 2, times the Lorentz and polarisation factor (1 + cos²2θ)/(sin²θ·cos θ) = 27.7. Neutrons have the same form without the factor 1 + cos²2θ.

#### Lines

From 2θ = 3.1° to 70°, 404 distinct reflections reach 1% of the strongest for X-rays or for neutrons. These are the 150 strongest. Reflections that overlap are listed apart.

| h k l | d (Å) | 2θ (°) | Equivalents | X-ray F (electrons) | X-ray strength (strongest = 100) | Neutron F (fm) | Neutron strength (strongest = 100) |
| --- | --- | --- | --- | --- | --- | --- | --- |
| 0 1 0 | 9.0129 | 9.81 | 2 | 32.8 | 3.2 | 14.2 | 14.2 |
| 1 0 0 | 8.7381 | 10.11 | 2 | 65.3 | 12.0 | 7.7 | 3.9 |
| 0 1 −1 | 6.8059 | 13.00 | 2 | 58.7 | 5.8 | 17.3 | 12.0 |
| 1 0 −1 | 6.7690 | 13.07 | 2 | 95.6 | 15.3 | 17.6 | 12.3 |
| 1 −1 0 | 6.5608 | 13.49 | 2 | 67.1 | 7.1 | 30.3 | 34.2 |
| 1 1 0 | 6.0212 | 14.70 | 2 | 24.5 | 0.8 | 23.8 | 17.8 |
| −1 1 1 | 5.3837 | 16.45 | 2 | 108.6 | 12.3 | 4.4 | 0.5 |
| 1 −1 1 | 5.2998 | 16.71 | 2 | 28.9 | 0.8 | 17.3 | 7.3 |
| 0 0 2 | 4.5990 | 19.28 | 2 | 128.0 | 12.3 | 0.7 | 0.0 |
| 0 2 0 | 4.5064 | 19.68 | 2 | 133.7 | 12.9 | 26.4 | 12.3 |
| 2 0 0 | 4.3690 | 20.31 | 2 | 39.7 | 1.1 | 19.9 | 6.6 |
| 1 0 −2 | 4.2957 | 20.66 | 2 | 97.3 | 6.2 | 6.1 | 0.6 |
| 0 1 −2 | 4.2833 | 20.72 | 2 | 238.2 | 36.9 | 25.3 | 10.3 |
| 0 2 −1 | 4.2266 | 21.00 | 2 | 284.0 | 51.0 | 7.7 | 0.9 |
| 1 −2 0 | 4.1527 | 21.38 | 2 | 214.3 | 28.0 | 36.7 | 20.3 |
| 2 0 −1 | 4.1514 | 21.39 | 2 | 137.7 | 11.5 | 9.7 | 1.4 |
| 2 −1 0 | 4.0707 | 21.82 | 2 | 58.4 | 2.0 | 27.7 | 11.2 |
| 1 1 −2 | 3.9654 | 22.40 | 2 | 248.3 | 34.1 | 26.8 | 9.9 |
| 0 2 1 | 3.8882 | 22.85 | 2 | 214.0 | 24.3 | 21.8 | 6.3 |
| 1 −2 1 | 3.8400 | 23.14 | 2 | 195.1 | 19.7 | 18.4 | 4.4 |
| −2 1 1 | 3.8201 | 23.27 | 2 | 247.4 | 31.2 | 7.1 | 0.6 |
| 2 1 0 | 3.8056 | 23.36 | 2 | 143.5 | 10.4 | 12.7 | 2.0 |
| −1 1 2 | 3.7956 | 23.42 | 2 | 208.8 | 22.0 | 14.7 | 2.7 |
| 1 2 −1 | 3.7707 | 23.58 | 2 | 40.4 | 0.8 | 26.0 | 8.5 |
| 2 0 1 | 3.7691 | 23.59 | 2 | 352.6 | 61.7 | 41.5 | 21.5 |
| 2 −1 1 | 3.6319 | 24.49 | 2 | 292.5 | 39.2 | 33.5 | 13.1 |
| 1 1 2 | 3.4074 | 26.13 | 2 | 68.8 | 1.9 | 39.1 | 15.6 |
| 1 2 1 | 3.3965 | 26.22 | 2 | 182.5 | 13.2 | 18.4 | 3.4 |
| 2 1 −2 | 3.1802 | 28.03 | 2 | 296.5 | 30.3 | 39.9 | 14.3 |
| −2 1 2 | 3.1569 | 28.25 | 2 | 207.6 | 14.6 | 33.2 | 9.8 |
| 1 −2 2 | 3.1422 | 28.38 | 2 | 165.9 | 9.2 | 35.4 | 11.0 |
| −2 2 1 | 3.1061 | 28.72 | 2 | 251.5 | 20.7 | 23.4 | 4.7 |
| 2 −2 1 | 3.0737 | 29.03 | 2 | 242.4 | 18.8 | 40.5 | 13.8 |
| 0 2 2 | 3.0615 | 29.15 | 2 | 358.1 | 40.7 | 47.8 | 19.0 |
| −1 2 2 | 3.0254 | 29.50 | 2 | 205.0 | 13.0 | 38.6 | 12.1 |
| 1 0 −3 | 3.0124 | 29.63 | 2 | 286.3 | 25.1 | 45.4 | 16.6 |
| 2 2 0 | 3.0106 | 29.65 | 2 | 571.8 | 100.0 | 84.7 | 57.9 |
| 0 1 −3 | 3.0006 | 29.75 | 2 | 149.7 | 6.8 | 25.4 | 5.2 |
| 2 0 2 | 2.9876 | 29.88 | 2 | 142.4 | 6.1 | 3.9 | 0.1 |
| 2 −1 2 | 2.9500 | 30.27 | 2 | 480.0 | 67.4 | 77.8 | 47.0 |
| 1 1 −3 | 2.9228 | 30.56 | 2 | 259.3 | 19.3 | 45.9 | 16.0 |
| 3 0 0 | 2.9127 | 30.67 | 2 | 222.1 | 14.0 | 17.3 | 2.3 |
| 3 0 −1 | 2.8818 | 31.01 | 2 | 291.9 | 23.7 | 69.6 | 35.9 |
| 1 −3 1 | 2.8324 | 31.56 | 2 | 64.0 | 1.1 | 35.2 | 8.9 |
| 0 1 3 | 2.8137 | 31.78 | 2 | 514.1 | 69.6 | 105.7 | 79.2 |
| −3 1 1 | 2.7870 | 32.09 | 2 | 514.3 | 68.2 | 119.9 | 100.0 |
| 1 0 3 | 2.7869 | 32.09 | 2 | 411.9 | 43.8 | 78.7 | 43.1 |
| 0 3 1 | 2.7709 | 32.28 | 2 | 172.1 | 7.5 | 23.6 | 3.8 |
| 1 2 2 | 2.7701 | 32.29 | 2 | 370.1 | 34.9 | 49.2 | 16.7 |
| 1 −1 3 | 2.7601 | 32.41 | 2 | 234.6 | 13.9 | 51.0 | 17.7 |
| 1 3 −1 | 2.7574 | 32.44 | 2 | 460.0 | 53.3 | 105.5 | 75.8 |
| −1 3 1 | 2.7347 | 32.72 | 2 | 516.2 | 65.9 | 88.9 | 53.0 |
| 2 1 2 | 2.7340 | 32.73 | 2 | 252.1 | 15.7 | 22.0 | 3.2 |
| 2 2 −2 | 2.7209 | 32.89 | 2 | 242.1 | 14.3 | 57.2 | 21.8 |
| 3 1 0 | 2.7046 | 33.10 | 2 | 222.4 | 11.9 | 36.9 | 8.9 |
| 3 1 −1 | 2.7046 | 33.10 | 2 | 299.9 | 21.7 | 54.1 | 19.3 |
| 0 2 −3 | 2.6691 | 33.55 | 2 | 228.1 | 12.2 | 43.6 | 12.2 |
| 0 3 −2 | 2.6461 | 33.85 | 2 | 510.0 | 59.8 | 103.3 | 67.2 |
| 3 0 −2 | 2.6118 | 34.31 | 2 | 142.9 | 4.6 | 37.9 | 8.8 |
| 1 2 −3 | 2.5946 | 34.54 | 2 | 225.1 | 11.1 | 37.3 | 8.4 |
| 2 1 −3 | 2.5885 | 34.63 | 2 | 439.9 | 42.3 | 76.7 | 35.5 |
| 2 −3 0 | 2.5809 | 34.73 | 2 | 408.7 | 36.3 | 83.7 | 42.1 |
| 1 3 1 | 2.5569 | 35.07 | 2 | 167.9 | 6.0 | 35.4 | 7.4 |
| 3 −2 0 | 2.5477 | 35.20 | 2 | 73.9 | 1.2 | 43.1 | 10.9 |
| −2 1 3 | 2.5335 | 35.40 | 2 | 204.1 | 8.7 | 43.5 | 11.0 |
| −3 2 1 | 2.4869 | 36.09 | 2 | 179.6 | 6.4 | 15.0 | 1.3 |
| 3 −2 1 | 2.4248 | 37.04 | 2 | 247.9 | 11.6 | 31.8 | 5.4 |
| 2 3 0 | 2.3821 | 37.73 | 2 | 232.6 | 9.8 | 33.6 | 5.8 |
| 2 0 3 | 2.3748 | 37.85 | 2 | 54.6 | 0.5 | 42.1 | 9.1 |
| 2 −1 3 | 2.3725 | 37.89 | 2 | 211.5 | 8.0 | 28.9 | 4.3 |
| 2 2 2 | 2.3561 | 38.17 | 2 | 117.4 | 2.4 | 37.1 | 7.0 |
| 3 0 2 | 2.3331 | 38.56 | 2 | 81.9 | 1.2 | 36.1 | 6.5 |
| 0 0 4 | 2.2995 | 39.14 | 2 | 96.5 | 1.6 | 42.6 | 8.8 |
| 0 1 −4 | 2.2866 | 39.37 | 2 | 266.7 | 11.7 | 11.1 | 0.6 |
| −3 2 2 | 2.2765 | 39.55 | 2 | 300.6 | 14.7 | 59.8 | 17.0 |
| 1 2 3 | 2.2496 | 40.05 | 2 | 230.3 | 8.4 | 72.7 | 24.5 |
| 0 4 −1 | 2.2438 | 40.16 | 2 | 7.7 | 0.0 | 35.4 | 5.8 |
| 2 3 1 | 2.2257 | 40.50 | 2 | 165.8 | 4.3 | 38.6 | 6.8 |
| 2 −2 3 | 2.2216 | 40.57 | 2 | 216.7 | 7.2 | 33.7 | 5.1 |
| 1 3 −3 | 2.2106 | 40.79 | 2 | 213.8 | 7.0 | 12.0 | 0.6 |
| 4 0 −1 | 2.1874 | 41.24 | 2 | 100.9 | 1.5 | 41.5 | 7.6 |
| 3 −2 2 | 2.1836 | 41.31 | 2 | 208.8 | 6.5 | 30.4 | 4.1 |
| −3 1 3 | 2.1831 | 41.32 | 2 | 294.3 | 12.8 | 29.0 | 3.7 |
| −1 1 4 | 2.1814 | 41.36 | 2 | 307.5 | 14.0 | 11.3 | 0.6 |
| 1 4 −1 | 2.1451 | 42.09 | 2 | 232.4 | 7.7 | 35.5 | 5.3 |
| 0 4 1 | 2.1371 | 42.25 | 2 | 349.9 | 17.2 | 50.6 | 10.8 |
| 1 2 −4 | 2.1171 | 42.67 | 2 | 278.4 | 10.7 | 44.9 | 8.4 |
| 0 4 −2 | 2.1133 | 42.75 | 2 | 255.8 | 9.0 | 57.1 | 13.5 |
| 4 1 −1 | 2.0967 | 43.11 | 2 | 316.6 | 13.5 | 49.8 | 10.1 |
| 2 −4 0 | 2.0763 | 43.55 | 2 | 260.8 | 8.9 | 62.4 | 15.6 |
| 4 0 1 | 2.0684 | 43.73 | 2 | 315.1 | 12.9 | 71.6 | 20.4 |
| 1 −4 2 | 2.0651 | 43.80 | 2 | 271.0 | 9.5 | 50.1 | 9.9 |
| −2 1 4 | 2.0633 | 43.84 | 2 | 156.7 | 3.2 | 48.6 | 9.3 |
| −1 3 3 | 2.0526 | 44.08 | 2 | 313.2 | 12.6 | 51.8 | 10.5 |
| 1 1 4 | 2.0445 | 44.27 | 2 | 74.2 | 0.7 | 48.1 | 9.0 |
| 1 4 −2 | 2.0433 | 44.30 | 2 | 97.3 | 1.2 | 51.1 | 10.1 |
| −4 1 2 | 2.0379 | 44.42 | 2 | 210.4 | 5.6 | 67.4 | 17.6 |
| 3 2 −3 | 2.0267 | 44.68 | 2 | 281.3 | 9.8 | 67.6 | 17.4 |
| 3 −1 3 | 1.9990 | 45.33 | 2 | 118.8 | 1.7 | 42.3 | 6.7 |
| 4 1 1 | 1.9714 | 46.00 | 2 | 226.3 | 6.0 | 24.3 | 2.1 |
| 2 4 −1 | 1.9528 | 46.46 | 2 | 242.8 | 6.7 | 35.9 | 4.6 |
| 3 1 −4 | 1.8947 | 47.98 | 2 | 297.5 | 9.4 | 46.5 | 7.3 |
| 4 −1 2 | 1.8895 | 48.12 | 2 | 314.9 | 10.4 | 78.1 | 20.5 |
| −3 1 4 | 1.8704 | 48.64 | 2 | 185.0 | 3.5 | 42.6 | 6.0 |
| 4 2 −2 | 1.8615 | 48.89 | 2 | 138.4 | 1.9 | 67.1 | 14.7 |
| 1 4 2 | 1.8488 | 49.25 | 2 | 234.7 | 5.5 | 86.7 | 24.3 |
| 2 1 4 | 1.8472 | 49.29 | 2 | 321.1 | 10.3 | 57.3 | 10.6 |
| 3 −4 1 | 1.8268 | 49.88 | 2 | 249.4 | 6.0 | 81.0 | 20.8 |
| 3 3 −3 | 1.8139 | 50.26 | 2 | 221.8 | 4.7 | 56.9 | 10.1 |
| 4 1 2 | 1.8029 | 50.59 | 2 | 273.0 | 7.0 | 71.5 | 15.8 |
| 0 2 −5 | 1.7696 | 51.61 | 2 | 229.0 | 4.7 | 80.8 | 19.6 |
| 2 1 −5 | 1.7652 | 51.75 | 2 | 70.1 | 0.4 | 44.1 | 5.8 |
| −3 2 4 | 1.7503 | 52.22 | 2 | 314.0 | 8.6 | 91.7 | 24.7 |
| 3 2 3 | 1.7418 | 52.50 | 2 | 379.5 | 12.4 | 63.8 | 11.9 |
| −2 1 5 | 1.7210 | 53.18 | 2 | 166.4 | 2.3 | 65.0 | 12.1 |
| 2 4 2 | 1.6982 | 53.95 | 2 | 294.8 | 7.0 | 66.0 | 12.2 |
| −2 4 3 | 1.6896 | 54.25 | 2 | 163.7 | 2.1 | 62.4 | 10.7 |
| 4 2 2 | 1.6704 | 54.92 | 2 | 245.6 | 4.7 | 54.5 | 8.0 |
| 1 5 1 | 1.6682 | 55.00 | 2 | 161.2 | 2.0 | 46.9 | 5.9 |
| −1 2 5 | 1.6587 | 55.34 | 2 | 280.0 | 6.0 | 50.0 | 6.7 |
| 0 3 −5 | 1.6481 | 55.73 | 2 | 235.3 | 4.2 | 52.3 | 7.2 |
| 4 −4 0 | 1.6402 | 56.02 | 2 | 149.2 | 1.7 | 51.8 | 7.0 |
| 0 5 −3 | 1.6308 | 56.37 | 2 | 306.5 | 6.9 | 38.8 | 3.9 |
| −2 2 5 | 1.6160 | 56.94 | 2 | 226.7 | 3.7 | 56.4 | 8.1 |
| 1 −3 5 | 1.6009 | 57.52 | 2 | 386.7 | 10.5 | 90.0 | 20.4 |
| 3 −4 3 | 1.5963 | 57.71 | 2 | 272.1 | 5.1 | 65.9 | 10.9 |
| 4 3 −3 | 1.5955 | 57.74 | 2 | 209.6 | 3.0 | 66.3 | 11.0 |
| 3 −5 0 | 1.5951 | 57.75 | 2 | 303.2 | 6.4 | 80.2 | 16.1 |
| 5 −1 2 | 1.5772 | 58.47 | 2 | 185.9 | 2.3 | 54.7 | 7.3 |
| 5 −3 0 | 1.5702 | 58.76 | 2 | 419.0 | 11.7 | 72.0 | 12.6 |
| 5 0 2 | 1.5701 | 58.76 | 2 | 197.3 | 2.6 | 66.6 | 10.8 |
| 4 −3 3 | 1.5526 | 59.49 | 2 | 160.7 | 1.7 | 69.4 | 11.5 |
| 0 0 6 | 1.5330 | 60.33 | 2 | 255.4 | 4.1 | 53.9 | 6.8 |
| 4 4 0 | 1.5053 | 61.56 | 2 | 198.5 | 2.4 | 55.2 | 6.9 |
| 5 2 −3 | 1.5022 | 61.70 | 2 | 334.2 | 6.7 | 84.4 | 16.1 |
| 0 6 0 | 1.5021 | 61.70 | 2 | 407.2 | 9.9 | 79.9 | 14.4 |
| −1 5 3 | 1.4987 | 61.86 | 2 | 239.0 | 3.4 | 68.3 | 10.5 |
| 3 5 −1 | 1.4939 | 62.08 | 2 | 304.7 | 5.5 | 64.2 | 9.2 |
| 3 −1 5 | 1.4860 | 62.44 | 2 | 313.2 | 5.7 | 64.3 | 9.2 |
| 4 −2 4 | 1.4750 | 62.97 | 2 | 314.1 | 5.6 | 67.1 | 9.9 |
| −2 5 3 | 1.4675 | 63.32 | 2 | 310.4 | 5.4 | 91.1 | 18.1 |
| 2 5 2 | 1.4634 | 63.52 | 2 | 213.5 | 2.6 | 60.4 | 7.9 |
| 2 2 −6 | 1.4614 | 63.62 | 2 | 234.5 | 3.1 | 61.1 | 8.1 |
| 5 3 0 | 1.4573 | 63.82 | 2 | 324.1 | 5.8 | 86.6 | 16.1 |
| 1 1 6 | 1.4331 | 65.03 | 2 | 255.4 | 3.5 | 53.8 | 6.1 |
| 3 1 −6 | 1.4267 | 65.36 | 2 | 111.5 | 0.7 | 54.6 | 6.2 |
| 3 5 −3 | 1.4161 | 65.91 | 2 | 312.5 | 5.1 | 77.0 | 12.2 |
| 3 2 −6 | 1.3874 | 67.45 | 2 | 245.2 | 3.0 | 74.2 | 11.0 |
| 1 6 −3 | 1.3859 | 67.54 | 2 | 236.0 | 2.7 | 77.6 | 12.0 |
| 2 1 6 | 1.3522 | 69.45 | 2 | 117.1 | 0.6 | 54.3 | 5.7 |

### Limits

As a test, six supercells were drawn from the harmonic phonons' own distribution of displacements, with zero-point motion. This is the rms force that the harmonic constants miss in them, as a share of the whole, at the first of 100, 300 and 600 K where it passes 40%. A large share need not shift an element's mean frequency much.

| T (K) | All atoms of S921 | Cl | Sc | Fe | Br | Tl |
| --- | --- | --- | --- | --- | --- | --- |
| 300 | 39% | 37% | 25% | 40% | 38% | 48% |
| 600 | 58% | 45% | 37% | 49% | 57% | 71% |

Texture, absorption, anomalous scattering and diffuse scattering are left out. No thermal expansion could be calculated for S921, so its cell is the static one, and a warm sample's lines would shift. The neutron pattern is the nuclei's alone, with no magnetic lines. With the force constants interpolated between the supercell's own wave vectors, S921 has imaginary modes down to 0.06i THz, which are left out of any sum that meets them. At q = (−1/13, −1/13, −1/13) in the conventional cell's reciprocal axes, interpolation gives 0.06i THz, and a supercell that holds that wave vector gives 0.14 THz. So that mode is an artefact of the interpolation. In S921 58% of the rms force at 600 K isn't harmonic, so its values at that temperature and above are rough. For Tl in S921 48% of the rms force isn't harmonic at 300 K, so that element's motion is rough from there. No separate long-range electric term is added to the phonons, so the splitting of longitudinal from transverse optical modes is missing at Γ and rough near it. Fluorescence from Fe would raise the background at this wavelength (copper Kα₁).

## Local structure and the atoms' vibrations of polymorph S921

The phonons here are calculated in the learned interatomic potential that was used for the structure search.

Total scattering and X-ray absorption fine structure see distances between atoms, blurred by vibration. Neighbours tend to move together, so the blur is less than their separate motions would give. For two atoms joined by the unit vector d, the mean square relative displacement is σ² = d·U₁·d + d·U₂·d − 2⟨(d·u₁)(d·u₂)⟩, where U is an atom's own mean square displacement and the last term is summed over all the phonons with their phases.

### Polymorph S921

The phonons are the learned potential's, from a supercell of 192 atoms and a mesh of 10×8×8 wave vectors. Distances are those of its static structure, with no thermal expansion.

#### Near contacts

Each row is a set of contacts that symmetry makes equal, in the first shell of its two elements. Two elements are listed if their shortest distance is within 1.25 times the larger of their nearest-neighbour distances. A shell ends at the widest gap in their distances that begins within 1.35 times the shortest. σ² is in Å². The last column is the share of the two atoms' separate motion at 300 K that their moving together removes.

| Pair | Length (Å) | In the primitive cell | σ² at 20 K | σ² at 100 K | σ² at 200 K | σ² at 300 K | σ² at 450 K | σ² at 600 K | Correlation |
| --- | --- | --- | --- | --- | --- | --- | --- | --- | --- |
| Sc–Cl | 2.462 | 1 | 0.0030 | 0.0033 | 0.0042 | 0.0056 | 0.0079 | 0.0102 | 86% |
| Sc–Cl | 2.473 | 1 | 0.0031 | 0.0034 | 0.0045 | 0.0059 | 0.0084 | 0.0109 | 86% |
| Tl–Cl | 3.118 | 1 | 0.0051 | 0.0096 | 0.0173 | 0.0255 | 0.0379 | 0.0503 | 50% |
| Tl–Cl | 3.204 | 1 | 0.0063 | 0.0130 | 0.0240 | 0.0355 | 0.0528 | 0.0703 | 50% |
| Tl–Cl | 3.227 | 1 | 0.0066 | 0.0152 | 0.0284 | 0.0421 | 0.0628 | 0.0835 | 46% |
| Tl–Cl | 3.241 | 1 | 0.0061 | 0.0136 | 0.0253 | 0.0374 | 0.0557 | 0.0741 | 49% |
| Tl–Cl | 3.247 | 1 | 0.0061 | 0.0132 | 0.0245 | 0.0362 | 0.0540 | 0.0718 | 47% |
| Tl–Cl | 3.367 | 1 | 0.0055 | 0.0134 | 0.0250 | 0.0369 | 0.0550 | 0.0732 | 29% |
| Tl–Cl | 3.368 | 1 | 0.0065 | 0.0155 | 0.0292 | 0.0432 | 0.0645 | 0.0858 | 32% |
| Tl–Cl | 3.404 | 1 | 0.0064 | 0.0175 | 0.0333 | 0.0494 | 0.0738 | 0.0982 | 30% |
| Sc–Br | 2.619 | 1 | 0.0026 | 0.0031 | 0.0045 | 0.0062 | 0.0090 | 0.0118 | 83% |
| Sc–Br | 2.637 | 1 | 0.0028 | 0.0033 | 0.0049 | 0.0068 | 0.0098 | 0.0129 | 84% |
| Sc–Br | 2.663 | 1 | 0.0029 | 0.0036 | 0.0054 | 0.0075 | 0.0109 | 0.0144 | 82% |
| Sc–Br | 2.668 | 1 | 0.0029 | 0.0035 | 0.0053 | 0.0074 | 0.0107 | 0.0140 | 79% |
| Fe–Br | 2.505 | 1 | 0.0027 | 0.0034 | 0.0052 | 0.0072 | 0.0105 | 0.0139 | 82% |
| Fe–Br | 2.521 | 1 | 0.0029 | 0.0038 | 0.0059 | 0.0083 | 0.0122 | 0.0161 | 79% |
| Fe–Br | 2.537 | 1 | 0.0031 | 0.0040 | 0.0064 | 0.0092 | 0.0134 | 0.0177 | 78% |
| Fe–Br | 2.546 | 1 | 0.0030 | 0.0039 | 0.0062 | 0.0089 | 0.0130 | 0.0172 | 79% |
| Fe–Br | 2.596 | 1 | 0.0034 | 0.0048 | 0.0079 | 0.0114 | 0.0168 | 0.0222 | 71% |
| Fe–Br | 2.598 | 1 | 0.0035 | 0.0052 | 0.0087 | 0.0126 | 0.0185 | 0.0245 | 71% |
| Tl–Br | 3.153 | 1 | 0.0040 | 0.0091 | 0.0171 | 0.0254 | 0.0379 | 0.0505 | 57% |
| Tl–Br | 3.154 | 1 | 0.0036 | 0.0074 | 0.0137 | 0.0203 | 0.0302 | 0.0402 | 59% |
| Tl–Br | 3.154 | 1 | 0.0039 | 0.0090 | 0.0170 | 0.0252 | 0.0376 | 0.0500 | 57% |
| Tl–Br | 3.194 | 1 | 0.0045 | 0.0107 | 0.0204 | 0.0303 | 0.0452 | 0.0602 | 64% |
| Tl–Br | 3.199 | 1 | 0.0040 | 0.0091 | 0.0171 | 0.0254 | 0.0379 | 0.0504 | 62% |
| Tl–Br | 3.202 | 1 | 0.0042 | 0.0097 | 0.0184 | 0.0273 | 0.0408 | 0.0543 | 52% |
| Tl–Br | 3.232 | 1 | 0.0045 | 0.0110 | 0.0210 | 0.0311 | 0.0465 | 0.0619 | 57% |
| Tl–Br | 3.234 | 1 | 0.0053 | 0.0141 | 0.0272 | 0.0405 | 0.0606 | 0.0807 | 55% |
| Tl–Br | 3.239 | 1 | 0.0042 | 0.0095 | 0.0179 | 0.0265 | 0.0396 | 0.0527 | 62% |
| Tl–Br | 3.246 | 1 | 0.0049 | 0.0132 | 0.0253 | 0.0376 | 0.0563 | 0.0749 | 50% |
| Tl–Br | 3.247 | 1 | 0.0040 | 0.0092 | 0.0173 | 0.0257 | 0.0384 | 0.0511 | 61% |
| Tl–Br | 3.258 | 1 | 0.0044 | 0.0108 | 0.0205 | 0.0305 | 0.0456 | 0.0607 | 48% |
| Tl–Br | 3.271 | 1 | 0.0041 | 0.0102 | 0.0193 | 0.0287 | 0.0429 | 0.0571 | 43% |
| Tl–Br | 3.286 | 1 | 0.0040 | 0.0096 | 0.0182 | 0.0270 | 0.0403 | 0.0537 | 47% |
| Tl–Br | 3.287 | 1 | 0.0040 | 0.0090 | 0.0170 | 0.0252 | 0.0376 | 0.0500 | 57% |
| Tl–Br | 3.289 | 1 | 0.0042 | 0.0096 | 0.0182 | 0.0269 | 0.0402 | 0.0535 | 55% |
| Tl–Br | 3.299 | 1 | 0.0044 | 0.0111 | 0.0212 | 0.0315 | 0.0471 | 0.0627 | 61% |
| Tl–Br | 3.302 | 1 | 0.0065 | 0.0196 | 0.0381 | 0.0568 | 0.0850 | 0.1133 | 56% |
| Tl–Br | 3.313 | 1 | 0.0053 | 0.0143 | 0.0276 | 0.0411 | 0.0615 | 0.0819 | 41% |
| Tl–Br | 3.317 | 1 | 0.0047 | 0.0115 | 0.0220 | 0.0327 | 0.0488 | 0.0650 | 55% |
| Tl–Br | 3.321 | 1 | 0.0050 | 0.0129 | 0.0248 | 0.0369 | 0.0551 | 0.0734 | 59% |
| Tl–Br | 3.343 | 1 | 0.0043 | 0.0108 | 0.0206 | 0.0306 | 0.0456 | 0.0608 | 47% |
| Tl–Br | 3.346 | 1 | 0.0047 | 0.0119 | 0.0227 | 0.0338 | 0.0505 | 0.0673 | 40% |
| Tl–Br | 3.349 | 1 | 0.0061 | 0.0181 | 0.0352 | 0.0526 | 0.0786 | 0.1048 | 37% |
| Tl–Br | 3.351 | 1 | 0.0052 | 0.0141 | 0.0272 | 0.0405 | 0.0606 | 0.0807 | 46% |
| Tl–Br | 3.360 | 1 | 0.0080 | 0.0268 | 0.0526 | 0.0786 | 0.1177 | 0.1569 | 45% |
| Tl–Br | 3.369 | 1 | 0.0042 | 0.0105 | 0.0200 | 0.0297 | 0.0444 | 0.0590 | 40% |
| Tl–Br | 3.372 | 1 | 0.0040 | 0.0098 | 0.0187 | 0.0278 | 0.0415 | 0.0552 | 43% |
| Tl–Br | 3.376 | 1 | 0.0051 | 0.0137 | 0.0265 | 0.0394 | 0.0589 | 0.0784 | 44% |
| Tl–Br | 3.383 | 1 | 0.0056 | 0.0156 | 0.0303 | 0.0451 | 0.0674 | 0.0898 | 41% |
| Tl–Br | 3.383 | 1 | 0.0054 | 0.0150 | 0.0290 | 0.0433 | 0.0647 | 0.0862 | 47% |
| Tl–Br | 3.385 | 1 | 0.0055 | 0.0149 | 0.0287 | 0.0428 | 0.0640 | 0.0852 | 55% |
| Tl–Br | 3.392 | 1 | 0.0042 | 0.0108 | 0.0206 | 0.0306 | 0.0456 | 0.0608 | 37% |
| Tl–Br | 3.395 | 1 | 0.0051 | 0.0136 | 0.0261 | 0.0388 | 0.0581 | 0.0773 | 38% |
| Tl–Br | 3.395 | 1 | 0.0050 | 0.0130 | 0.0249 | 0.0370 | 0.0553 | 0.0737 | 40% |
| Tl–Br | 3.407 | 1 | 0.0057 | 0.0162 | 0.0314 | 0.0469 | 0.0701 | 0.0934 | 34% |
| Tl–Br | 3.432 | 1 | 0.0057 | 0.0159 | 0.0307 | 0.0457 | 0.0684 | 0.0911 | 36% |
| Tl–Br | 3.436 | 1 | 0.0054 | 0.0146 | 0.0281 | 0.0419 | 0.0626 | 0.0834 | 37% |
| Tl–Br | 3.441 | 1 | 0.0047 | 0.0132 | 0.0255 | 0.0379 | 0.0567 | 0.0755 | 39% |
| Tl–Br | 3.448 | 1 | 0.0053 | 0.0153 | 0.0296 | 0.0442 | 0.0660 | 0.0880 | 39% |
| Tl–Br | 3.464 | 1 | 0.0053 | 0.0151 | 0.0292 | 0.0436 | 0.0651 | 0.0868 | 39% |
| Tl–Br | 3.477 | 1 | 0.0068 | 0.0215 | 0.0420 | 0.0627 | 0.0939 | 0.1250 | 32% |
| Tl–Br | 3.510 | 1 | 0.0049 | 0.0141 | 0.0272 | 0.0406 | 0.0607 | 0.0808 | 32% |
| Tl–Br | 3.510 | 1 | 0.0051 | 0.0147 | 0.0284 | 0.0422 | 0.0632 | 0.0841 | 29% |
| Tl–Br | 3.515 | 1 | 0.0071 | 0.0228 | 0.0446 | 0.0666 | 0.0997 | 0.1328 | 37% |
| Tl–Br | 3.526 | 1 | 0.0060 | 0.0176 | 0.0342 | 0.0510 | 0.0763 | 0.1017 | 27% |
| Tl–Br | 3.543 | 1 | 0.0075 | 0.0239 | 0.0468 | 0.0700 | 0.1048 | 0.1396 | 30% |
| Tl–Br | 3.553 | 1 | 0.0067 | 0.0212 | 0.0414 | 0.0618 | 0.0925 | 0.1233 | 28% |
| Tl–Br | 3.564 | 1 | 0.0078 | 0.0261 | 0.0511 | 0.0764 | 0.1144 | 0.1524 | 22% |
| Tl–Br | 3.725 | 1 | 0.0101 | 0.0372 | 0.0735 | 0.1099 | 0.1646 | 0.2194 | 11% |
| Tl–Br | 3.732 | 1 | 0.0079 | 0.0272 | 0.0535 | 0.0799 | 0.1197 | 0.1595 | 12% |
| Tl–Br | 3.868 | 1 | 0.0076 | 0.0263 | 0.0515 | 0.0769 | 0.1152 | 0.1535 | 2% |
| Tl–Br | 3.872 | 1 | 0.0099 | 0.0366 | 0.0721 | 0.1079 | 0.1617 | 0.2155 | −4% |
| Tl–Br | 3.910 | 1 | 0.0082 | 0.0283 | 0.0555 | 0.0830 | 0.1243 | 0.1656 | 2% |
| Tl–Br | 3.928 | 1 | 0.0079 | 0.0276 | 0.0542 | 0.0810 | 0.1212 | 0.1616 | 0% |
| Tl–Br | 3.954 | 1 | 0.0082 | 0.0281 | 0.0551 | 0.0824 | 0.1234 | 0.1644 | 4% |
| Tl–Tl | 3.644 | 1 | 0.0040 | 0.0125 | 0.0245 | 0.0365 | 0.0547 | 0.0729 | 49% |
| Tl–Tl | 3.644 | 1 | 0.0041 | 0.0127 | 0.0248 | 0.0370 | 0.0554 | 0.0739 | 45% |
| Tl–Tl | 3.645 | 1 | 0.0036 | 0.0104 | 0.0202 | 0.0302 | 0.0451 | 0.0601 | 45% |
| Tl–Tl | 3.839 | 1 | 0.0056 | 0.0197 | 0.0388 | 0.0581 | 0.0870 | 0.1159 | 40% |
| Tl–Tl | 3.892 | 1 | 0.0058 | 0.0209 | 0.0412 | 0.0616 | 0.0924 | 0.1231 | 40% |

Where a shell is narrow, a measurement sees its thermal σ² and the static variance of its lengths added together. By kind, and split at any gap of over 0.2 Å, these are:

| Pair | Contacts in the primitive cell | Mean length (Å) | Static variance (Å²) | Thermal σ² at 20 K (Å²) | At 300 K | Range of lengths (Å) | Range of σ² at 300 K |
| --- | --- | --- | --- | --- | --- | --- | --- |
| Sc–Cl | 2 | 2.468 | 0.0000 | 0.0031 | 0.0058 | 2.462 to 2.473 | 0.0056 to 0.0059 |
| Tl–Cl | 8 | 3.272 | 0.0085 | 0.0061 | 0.0383 | 3.118 to 3.404 | 0.0255 to 0.0494 |
| Sc–Br | 4 | 2.647 | 0.0004 | 0.0028 | 0.0070 | 2.619 to 2.668 | 0.0062 to 0.0075 |
| Fe–Br | 6 | 2.550 | 0.0012 | 0.0031 | 0.0096 | 2.505 to 2.598 | 0.0072 to 0.0126 |
| Tl–Br | 56 | 3.414 | 0.0392 | 0.0055 | 0.0460 | 3.153 to 3.954 | 0.0203 to 0.1099 |
| Tl–Tl | 5 | 3.733 | 0.0120 | 0.0046 | 0.0447 | 3.644 to 3.892 | 0.0302 to 0.0616 |

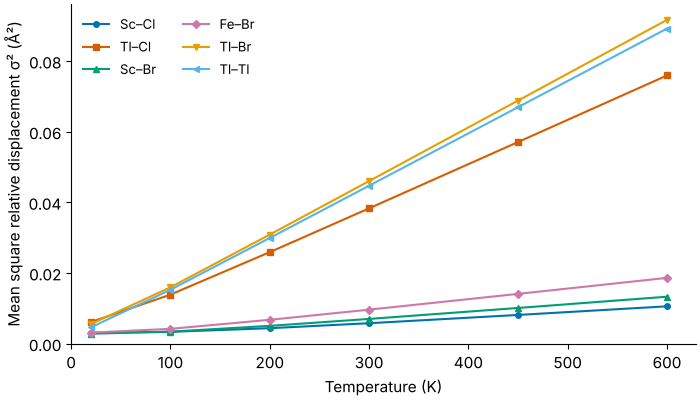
The mean σ² of each kind of near contact in S921. A stiff bond has a small value that rises slowly.

#### Pair distribution

Every pair within 13.5 Å adds a Gaussian of variance σ² at its distance. With ρᵢⱼ(r) the pairs of two elements per Å and per atom, each counted from both of its atoms, ρ the atoms per Å³ and w an element's weight, G(r) = Σ wᵢ·wⱼ·ρᵢⱼ(r)/(⟨w⟩²·r) − 4πr·ρ. Here ρ = 1/30.260. For X-rays w is taken as the atomic number, and for neutrons it is the natural element's scattering length in pymatgen's table. At 300 K, in 1/Å²:

| r (Å) | X-rays | neutrons |
| --- | --- | --- |
| 1.20 | −0.50 | −0.50 |
| 1.30 | −0.54 | −0.54 |
| 1.40 | −0.58 | −0.58 |
| 1.50 | −0.62 | −0.62 |
| 1.60 | −0.66 | −0.66 |
| 1.70 | −0.71 | −0.71 |
| 1.80 | −0.75 | −0.75 |
| 1.90 | −0.79 | −0.79 |
| 2.00 | −0.83 | −0.83 |
| 2.10 | −0.87 | −0.87 |
| 2.20 | −0.91 | −0.91 |
| 2.30 | −0.94 | −0.86 |
| 2.40 | −0.84 | −0.25 |
| 2.50 | −0.66 | 0.44 |
| 2.60 | −0.64 | 0.37 |
| 2.70 | −0.84 | −0.24 |
| 2.80 | −0.97 | −0.84 |
| 2.90 | −0.78 | −0.79 |
| 3.00 | −0.22 | −0.31 |
| 3.10 | 0.61 | 0.40 |
| 3.20 | 1.41 | 1.05 |
| 3.30 | 1.84 | 1.42 |
| 3.40 | 1.88 | 1.58 |
| 3.50 | 1.72 | 1.68 |
| 3.60 | 1.40 | 1.55 |
| 3.70 | 0.88 | 1.04 |
| 3.80 | 0.31 | 0.40 |
| 3.90 | −0.09 | −0.04 |
| 4.00 | −0.28 | −0.24 |
| 4.10 | −0.36 | −0.34 |
| 4.20 | −0.40 | −0.40 |
| 4.30 | −0.41 | −0.44 |
| 4.40 | −0.39 | −0.45 |
| 4.50 | −0.33 | −0.45 |
| 4.60 | −0.25 | −0.48 |
| 4.70 | −0.18 | −0.54 |
| 4.80 | −0.15 | −0.61 |
| 4.90 | −0.18 | −0.63 |
| 5.00 | −0.27 | −0.66 |
| 5.10 | −0.39 | −0.70 |
| 5.20 | −0.51 | −0.67 |
| 5.30 | −0.58 | −0.63 |
| 5.40 | −0.60 | −0.56 |
| 5.50 | −0.50 | −0.41 |
| 5.60 | −0.31 | −0.19 |
| 5.70 | −0.09 | 0.06 |
| 5.80 | 0.11 | 0.30 |
| 5.90 | 0.28 | 0.51 |
| 6.00 | 0.43 | 0.71 |
| 6.10 | 0.60 | 0.90 |
| 6.20 | 0.80 | 1.07 |
| 6.30 | 0.99 | 1.17 |
| 6.40 | 1.12 | 1.14 |
| 6.50 | 1.12 | 0.96 |
| 6.60 | 0.95 | 0.67 |
| 6.70 | 0.63 | 0.30 |
| 6.80 | 0.23 | −0.06 |
| 6.90 | −0.16 | −0.33 |
| 7.00 | −0.44 | −0.47 |
| 7.10 | −0.60 | −0.50 |
| 7.20 | −0.66 | −0.51 |
| 7.30 | −0.69 | −0.53 |
| 7.40 | −0.72 | −0.57 |
| 7.50 | −0.76 | −0.60 |
| 7.60 | −0.78 | −0.58 |
| 7.70 | −0.78 | −0.51 |
| 7.80 | −0.75 | −0.46 |
| 7.90 | −0.70 | −0.47 |
| 8.00 | −0.64 | −0.52 |

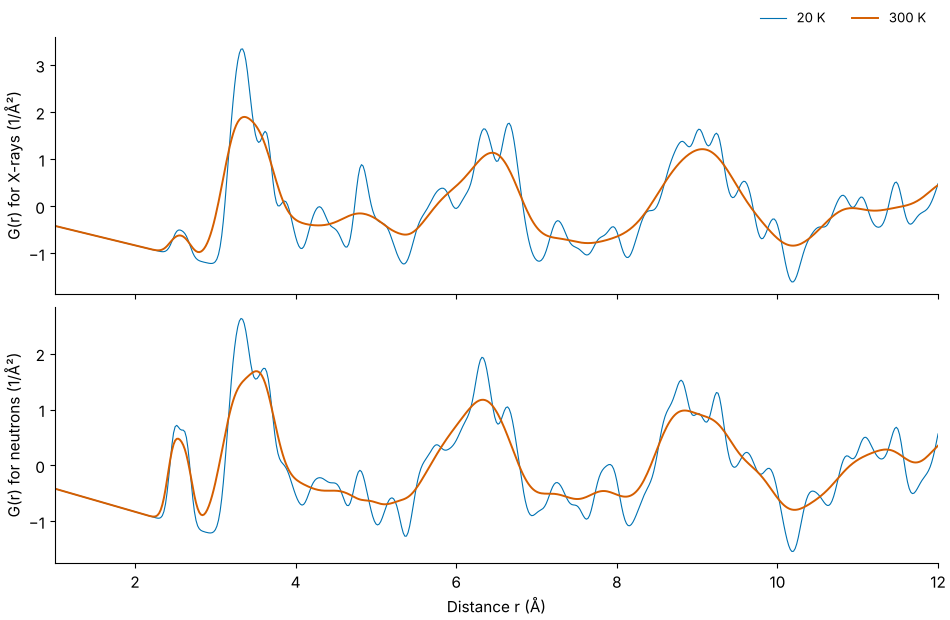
The reduced pair distribution function of S921 at 20 and 300 K, weighted for X-rays and for neutrons. The peaks' widths come from harmonic vibration alone, with no instrument's blur.

#### Kinetic energies and isotopes

An atom's kinetic energy K is half of its share of every mode's energy, and its mean force constant is its mass times its mean square angular frequency. K exceeds the classical 3kT/2 by an amount that, when hot, goes as the force constant over the mass, so among one element's sites the stiffest draws the heavy isotopes most. Modes too soft to count elsewhere are given their classical energy here. For a nominal isotope one unit heavier than the element's mean mass m, whether or not it has one, ln β = (K/kT − 3/2)/(m + 1), to first order in the mass. For the first site below at 300 K that is (40.830/25.852 − 1.5)/(35.45 + 1) = 2.18×10⁻³. Between two phases at equilibrium the difference of their 1000 ln β is the vibrational part of the fractionation, per thousand. In the heaviest elements the nucleus's size matters more.

| Element | Atoms | Nearest neighbour (Å) | K at 20 K (meV) | K at 300 K | K at 600 K | Force constant (N/m) | 1000 ln β at 300 K | At 600 K |
| --- | --- | --- | --- | --- | --- | --- | --- | --- |
| Cl | 1 | 2.462 | 14.257 | 40.830 | 78.597 | 59 | 2.18 | 0.55 |
| Cl | 1 | 2.473 | 14.563 | 40.858 | 78.610 | 59 | 2.21 | 0.56 |
| Sc | 1 | 2.462 | 20.677 | 42.806 | 79.610 | 147 | 3.39 | 0.86 |
| Fe | 1 | 2.505 | 15.436 | 41.007 | 78.682 | 100 | 1.52 | 0.38 |
| Br | 1 | 2.637 | 8.695 | 39.559 | 77.949 | 50 | 0.37 | 0.09 |
| Br | 1 | 2.505 | 9.792 | 39.723 | 78.032 | 60 | 0.45 | 0.11 |
| Br | 1 | 3.153 | 7.117 | 39.245 | 77.790 | 30 | 0.22 | 0.06 |
| Br | 1 | 2.546 | 9.800 | 39.694 | 78.017 | 58 | 0.44 | 0.11 |
| Br | 1 | 2.668 | 9.077 | 39.605 | 77.972 | 53 | 0.40 | 0.10 |
| Br | 1 | 2.596 | 8.951 | 39.544 | 77.941 | 49 | 0.37 | 0.09 |
| Br | 1 | 2.619 | 8.465 | 39.557 | 77.949 | 50 | 0.37 | 0.09 |
| Br | 1 | 2.537 | 8.669 | 39.525 | 77.931 | 48 | 0.36 | 0.09 |
| Br | 1 | 2.663 | 8.426 | 39.524 | 77.931 | 48 | 0.36 | 0.09 |
| Br | 1 | 2.598 | 8.355 | 39.468 | 77.903 | 44 | 0.33 | 0.08 |
| Br | 1 | 2.521 | 8.603 | 39.537 | 77.938 | 48 | 0.36 | 0.09 |
| Br | 1 | 3.154 | 6.959 | 39.228 | 77.782 | 29 | 0.22 | 0.05 |
| Tl | 1 | 3.199 | 4.193 | 38.913 | 77.624 | 22 | 0.03 | 0.01 |
| Tl | 1 | 3.194 | 4.202 | 38.915 | 77.624 | 22 | 0.03 | 0.01 |
| Tl | 1 | 3.239 | 4.095 | 38.905 | 77.620 | 21 | 0.02 | 0.01 |
| Tl | 1 | 3.204 | 4.094 | 38.905 | 77.620 | 21 | 0.02 | 0.01 |
| Tl | 1 | 3.153 | 4.528 | 38.947 | 77.641 | 28 | 0.03 | 0.01 |
| Tl | 1 | 3.154 | 4.302 | 38.928 | 77.631 | 24 | 0.03 | 0.01 |
| Tl | 1 | 3.154 | 4.722 | 38.967 | 77.651 | 31 | 0.04 | 0.01 |
| Tl | 1 | 3.118 | 4.186 | 38.916 | 77.625 | 22 | 0.03 | 0.01 |

### Limits

As a test, six supercells were drawn from the harmonic phonons' own distribution of displacements, with zero-point motion. This is the rms force that the harmonic constants miss in them, as a share of the whole, at the first of 100, 300 and 600 K where it passes 40%. A large share need not shift an element's mean frequency much.

| T (K) | All atoms of S921 | Cl | Sc | Fe | Br | Tl |
| --- | --- | --- | --- | --- | --- | --- |
| 300 | 39% | 37% | 25% | 40% | 38% | 48% |
| 600 | 58% | 45% | 37% | 49% | 57% | 71% |

The motion is harmonic, so the peaks are symmetric. These values have no error bar of their own. With the force constants interpolated between the supercell's own wave vectors, S921 has imaginary modes down to 0.06i THz, which are left out of any sum that meets them. At q = (−1/13, −1/13, −1/13) in the conventional cell's reciprocal axes, interpolation gives 0.06i THz, and a supercell that holds that wave vector gives 0.14 THz. So that mode is an artefact of the interpolation. The potential has no spins, so magnetic order, its heat capacity and its coupling to the lattice are left out. In S921 58% of the rms force at 600 K isn't harmonic, so its values at that temperature and above are rough. For Tl in S921 48% of the rms force isn't harmonic at 300 K, so that element's motion is rough from there. No separate long-range electric term is added to the phonons, so the splitting of longitudinal from transverse optical modes is missing at Γ and rough near it. The Tl–Br shell has no clear end, as the next distance after 3.954 Å is 4.204 Å.

## Optical properties of ScTl8FeBr12Cl2 in polymorph S921

It is one ordered structure, in space group P1.

#### Set-up

The cell has 24 atoms, and these vectors in Å, which fix the axes x, y and z and all fractional coordinates: a₁ = (8.8300, -0.0237, -0.0555); a₂ = (-0.6441, 9.0650, -0.0223); a₃ = (-1.0278, -0.9449, 9.2074). The ground state is that of r²SCAN+rVV10 in VASP, at 600 eV on a 3×3×3 mesh, with 245 valence electrons. A Hubbard U − J of 2.5 eV on the d shell of Fe is added, as calculated in VASP for this composition, chosen within the range tried to match HSE06's moment, and the structure is kept as it was relaxed, without a U and with the relaxation's own spins. The spins are parallel, as in the relaxation, which need not be the lowest order.

```
       N       E                     dE             d eps       ncg     rms          rms(c)
DAV:   1     0.453409989488E+04    0.45341E+04   -0.11404E+05  8904   0.210E+03
DAV:   2     0.384381696098E+03   -0.41497E+04   -0.40183E+04 11436   0.858E+02
DAV:   3    -0.522842074934E+03   -0.90722E+03   -0.84711E+03 16324   0.528E+02
DAV:   4    -0.700866326701E+03   -0.17802E+03   -0.17170E+03 16576   0.214E+02
DAV:   5    -0.718780241110E+03   -0.17914E+02   -0.17638E+02 16560   0.757E+01
DAV:   6    -0.720395732322E+03   -0.16155E+01   -0.15953E+01 16360   0.209E+01    0.211E+01
DAV:   7    -0.647205132488E+03    0.73191E+02   -0.48004E+01 13552   0.872E+01    0.104E+01
DAV:   8    -0.644223510416E+03    0.29816E+01   -0.11463E+01 16024   0.595E+01    0.809E+00
DAV:   9    -0.644106635484E+03    0.11687E+00   -0.39190E+00 15088   0.782E+00    0.752E+00
DAV:  10    -0.644214352192E+03   -0.10772E+00   -0.19084E+00 14184   0.260E+01    0.510E+00
DAV:  11    -0.644151884879E+03    0.62467E-01   -0.14784E+00 14760   0.225E+01    0.262E+00
DAV:  12    -0.644115670286E+03    0.36215E-01   -0.31320E-01 15952   0.568E+00    0.167E+00
DAV:  13    -0.644128815647E+03   -0.13145E-01   -0.86197E-02 15232   0.213E+00    0.789E-01
DAV:  14    -0.644131531842E+03   -0.27162E-02   -0.14529E-02 13808   0.156E+00    0.564E-01
DAV:  15    -0.644133440918E+03   -0.19091E-02   -0.11440E-02 15848   0.140E+00    0.144E-01
DAV:  16    -0.644134052293E+03   -0.61138E-03   -0.24611E-03 14968   0.619E-01    0.121E-01
DAV:  17    -0.644134047716E+03    0.45763E-05   -0.31523E-04 13224   0.232E-01    0.753E-02
DAV:  18    -0.644134078243E+03   -0.30527E-04   -0.36003E-04 12400   0.169E-01    0.289E-02
DAV:  19    -0.644134122374E+03   -0.44131E-04   -0.49695E-05  9784   0.730E-02    0.158E-02
DAV:  20    -0.644134136137E+03   -0.13763E-04   -0.12022E-05  7344   0.441E-02    0.960E-03
DAV:  21    -0.644134143947E+03   -0.78098E-05   -0.58583E-06  6504   0.361E-02    0.572E-03
DAV:  22    -0.644134137278E+03    0.66693E-05   -0.40889E-06  6432   0.297E-02
   1 F= -.64413414E+03 E0= -.64413414E+03  d E =-.359761E-14  mag=     5.0000
```

Its density was then held while many empty bands were found on other meshes. ε₂ is the sum of the squared dipoles of all the vertical transitions at each energy, broadened by Gaussians of 0.1 eV, since tetrahedra need too much memory in so large a cell. This treats electrons and holes as independent, so it has no excitons, no local fields and no transitions that need a phonon. These are the optical run's main settings.

```
ENCUT = 600
NBANDS = 336
ISMEAR = 0
SIGMA = 0.1
ISPIN = 2
LDAU = True
LDAUL = -1 -1 2 -1 -1
LDAUU = 0.0 0.0 2.5 0.0 0.0
METAGGA = R2SCAN
LUSE_VDW = True
BPARAM = 11.95
CPARAM = 0.0093
ICHARG = 11
LOPTICS = True
OMEGAMAX = 120
NEDOS = 12001
CSHIFT = 1e-06
```

#### Convergence

On the 2×2×2 mesh VASP's real part begins with the static tensor:

```
  frequency dependent      REAL DIELECTRIC FUNCTION (independent particle, no local field effects) density-density
     E(ev)        X           Y           Z
    0.000000    5.166081    5.394764    5.317972
```

On the 3×3×3 mesh VASP's real part begins with the static tensor:

```
  frequency dependent      REAL DIELECTRIC FUNCTION (independent particle, no local field effects) density-density
     E(ev)        X           Y           Z
    0.000000    5.183214    5.373933    5.222911
```

| Mesh | Distinct points | Bands | Complete to (eV) | Least direct gap (eV) | ε₁(0) along x | Along y | Along z | Mean |
| --- | --- | --- | --- | --- | --- | --- | --- | --- |
| 2×2×2 | 8 | 336 | 24.32 | 1.670 | 5.165 | 5.394 | 5.317 | 5.292 |
| 3×3×3 | 14 | 336 | 24.34 | 1.729 | 5.182 | 5.373 | 5.222 | 5.259 |

A run is complete up to its top band's lowest level, measured from the valence top. VASP rounds the number of bands up to suit its processors, so two meshes can have unlike numbers. The finer mesh is the one used from here on. As a check, the static limit was also summed directly from the dipoles at the mesh's points, as ε = 1 + (8π e²/V) Σ w r²/ΔE, where r² is the squared dipole as a mean over x, y and z, with e² = 14.400 eV Å, V = 736.12 Å³ and w each point's weight with its spins. That gives 5.259, against 5.260 from VASP. Up to 22 eV, where both runs are complete, this sum is 5.212 on the coarser mesh and 5.179 on the finer. The table shows how this sum and the oscillator strengths build up with the transitions' energy.

| Up to (eV) | ε₁(0) so far | Electrons' worth of strength |
| --- | --- | --- |
| 2 | 1.090 | 0.17 |
| 3 | 1.377 | 1.10 |
| 4 | 1.649 | 2.98 |
| 5 | 2.402 | 11.29 |
| 6 | 3.239 | 24.83 |
| 7 | 3.811 | 37.55 |
| 8 | 4.099 | 46.09 |
| 9 | 4.244 | 51.64 |
| 10 | 4.427 | 60.50 |
| 12 | 4.755 | 81.36 |
| 14 | 4.920 | 96.18 |
| 16 | 5.050 | 111.66 |
| 18 | 5.117 | 121.85 |
| 20 | 5.154 | 128.96 |
| 22 | 5.179 | 134.70 |
| 24 | 5.196 | 139.59 |
| 26 | 5.209 | 144.00 |
| 28 | 5.219 | 147.85 |
| 30 | 5.229 | 152.23 |
| all | 5.259 | 170.69 |

A complete set of bands would give about the cell's 245 electrons, so 74 are missing, all in transitions above 24.34 eV. One electron's strength at the energy ΔE adds (4π e² ħ²/mV)/ΔE² = 1.87 eV²/ΔE² to the static permittivity. So the permittivity here is too low, by at most 74 × 1.87/24.34² = 0.23, and by less as far as those transitions lie higher.

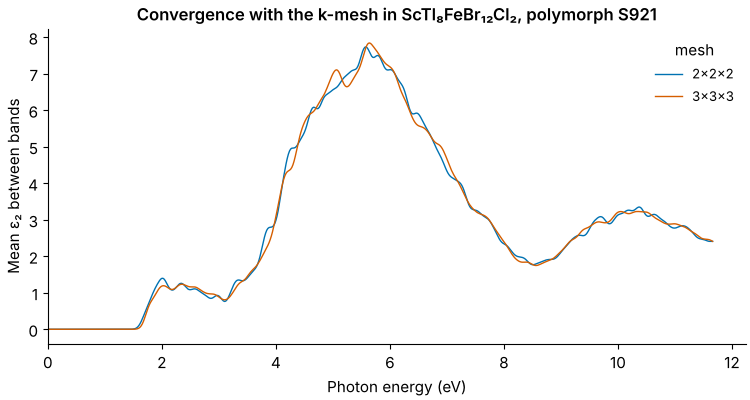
The mean ε₂ of transitions between bands on each k-mesh, as calculated, with no shift and no further smoothing.

#### The gap

The band edges were sought on the finer mesh and in a further run at the held density, at Γ and at the points where the band edges lay without a U. These are VASP's levels in eV round the gap, where the edges and the least direct gap lie.

```
 spin component 2
 k-point     2 :       0.5000    0.0000   -0.5000
  band No.  band energies     occupation
    119       0.1017      1.00000
    120       0.3510      1.00000
    121       2.0211      0.00000
    122       2.0786      0.00000
 spin component 2
 k-point     3 :       0.0000    0.0000   -0.5000
  band No.  band energies     occupation
    119       0.0870      1.00000
    120       0.2132      1.00000
    121       2.0091      0.00000
    122       2.0494      0.00000
```

So r²SCAN+rVV10+U has the valence top at (0.5, 0, -0.5), spin 2 and the conduction bottom at (0, 0, -0.5), spin 2, and its gap is 2.0091 − 0.3510 = 1.658 eV. The least direct gap is 1.670 eV, at (0.5, 0, -0.5), spin 2.

A semilocal functional tends to make gaps too narrow, so the levels were calculated again in the hybrid HSE06, with no U. A gap needs fewer k-points than a spectrum does. It was run at 500 eV on a 2×2×2 mesh, with the points where the band edges lay without a U added at no weight where the mesh lacks them. r²SCAN+U was run first with the same settings and no rVV10, to give the starting orbitals and a gap to compare with.

```
 spin component 1
 k-point     1 :       0.0000    0.0000    0.0000
  band No.  band energies     occupation
    124       0.1535      1.00000
    125       0.2381      1.00000
    126       3.5200      0.00000
    127       3.6909      0.00000
 k-point     2 :       0.5000    0.0000    0.0000
  band No.  band energies     occupation
    124       0.1749      1.00000
    125       0.2882      1.00000
    126       3.6064      0.00000
    127       3.6649      0.00000
 k-point     3 :       0.0000    0.5000    0.0000
  band No.  band energies     occupation
    124       0.1716      1.00000
    125       0.2673      1.00000
    126       3.5716      0.00000
    127       3.7455      0.00000
 k-point     4 :       0.5000    0.5000    0.0000
  band No.  band energies     occupation
    124       0.1450      1.00000
    125       0.3612      1.00000
    126       3.6012      0.00000
    127       3.7408      0.00000
 k-point     5 :       0.0000    0.0000    0.5000
  band No.  band energies     occupation
    124       0.1208      1.00000
    125       0.1927      1.00000
    126       3.5514      0.00000
    127       3.7064      0.00000
 k-point     6 :       0.5000    0.0000    0.5000
  band No.  band energies     occupation
    124       0.1124      1.00000
    125       0.3134      1.00000
    126       3.6349      0.00000
    127       3.7537      0.00000
 k-point     7 :       0.0000    0.5000    0.5000
  band No.  band energies     occupation
    124       0.2459      1.00000
    125       0.3441      1.00000
    126       3.5650      0.00000
    127       3.7003      0.00000
 k-point     8 :       0.5000    0.5000    0.5000
  band No.  band energies     occupation
    124       0.2669      1.00000
    125       0.3305      1.00000
    126       3.6933      0.00000
    127       3.7445      0.00000
 spin component 2
 k-point     1 :       0.0000    0.0000    0.0000
  band No.  band energies     occupation
    119       0.1187      1.00000
    120       0.2324      1.00000
    121       2.0360      0.00000
    122       2.0835      0.00000
 k-point     2 :       0.5000    0.0000    0.0000
  band No.  band energies     occupation
    119       0.1838      1.00000
    120       0.2583      1.00000
    121       2.0822      0.00000
    122       2.1022      0.00000
 k-point     3 :       0.0000    0.5000    0.0000
  band No.  band energies     occupation
    119       0.1676      1.00000
    120       0.2876      1.00000
    121       2.0737      0.00000
    122       2.0938      0.00000
 k-point     4 :       0.5000    0.5000    0.0000
  band No.  band energies     occupation
    119       0.1402      1.00000
    120       0.3594      1.00000
    121       2.1002      0.00000
    122       2.1162      0.00000
 k-point     5 :       0.0000    0.0000    0.5000
  band No.  band energies     occupation
    119       0.0988      1.00000
    120       0.2250      1.00000
    121       2.0352      0.00000
    122       2.0676      0.00000
 k-point     6 :       0.5000    0.0000    0.5000
  band No.  band energies     occupation
    119       0.1131      1.00000
    120       0.3600      1.00000
    121       2.0455      0.00000
    122       2.0979      0.00000
 k-point     7 :       0.0000    0.5000    0.5000
  band No.  band energies     occupation
    119       0.2347      1.00000
    120       0.3489      1.00000
    121       2.0542      0.00000
    122       2.1074      0.00000
 k-point     8 :       0.5000    0.5000    0.5000
  band No.  band energies     occupation
    119       0.2062      1.00000
    120       0.3018      1.00000
    121       2.0745      0.00000
    122       2.1218      0.00000
```

Its gap is 2.0352 − 0.3612 = 1.674 eV, and its least direct gap among these few points 1.685 eV. The hybrid then took these settings and cycles.

```
ENCUT = 500
NBANDS = 136
ISPIN = 2
GGA = PE
LHFCALC = True
HFSCREEN = 0.20787
PRECFOCK = Fast
```

```
       N       E                     dE             d eps       ncg     rms          rms(c)
DAV:   1    -0.100972071327E+03   -0.10097E+03   -0.46601E+00  6400   0.131E+01    0.146E+00
DAV:   2    -0.101015210341E+03   -0.43139E-01   -0.31629E-01  8576   0.527E+00    0.133E+00
DAV:   3    -0.101010551444E+03    0.46589E-02   -0.21356E-02  7400   0.130E+00    0.104E+00
DAV:   4    -0.101007873265E+03    0.26782E-02   -0.63246E-03  5216   0.569E-01    0.786E-01
DAV:   5    -0.101007060223E+03    0.81304E-03   -0.33823E-03  4680   0.417E-01    0.597E-01
DAV:   6    -0.101006723741E+03    0.33648E-03   -0.11286E-03  3176   0.353E-01    0.448E-01
DAV:   7    -0.101006548772E+03    0.17497E-03   -0.82936E-04  3112   0.316E-01
   1 F= -.10100655E+03 E0= -.10100655E+03  d E =-.857673-109  mag=     5.0000
```

These are its levels at every point that was run.

```
 spin component 1
 k-point     1 :       0.0000    0.0000    0.0000
  band No.  band energies     occupation
    124      -0.1320      1.00000
    125      -0.0364      1.00000
    126       3.8876      0.00000
    127       4.1714      0.00000
 k-point     2 :       0.5000    0.0000    0.0000
  band No.  band energies     occupation
    124      -0.1145      1.00000
    125       0.0166      1.00000
    126       3.9426      0.00000
    127       4.1708      0.00000
 k-point     3 :       0.0000    0.5000    0.0000
  band No.  band energies     occupation
    124      -0.1201      1.00000
    125      -0.0297      1.00000
    126       3.8906      0.00000
    127       4.2573      0.00000
 k-point     4 :       0.5000    0.5000    0.0000
  band No.  band energies     occupation
    124      -0.1442      1.00000
    125       0.0837      1.00000
    126       3.8373      0.00000
    127       4.2509      0.00000
 k-point     5 :       0.0000    0.0000    0.5000
  band No.  band energies     occupation
    124      -0.1609      1.00000
    125      -0.0831      1.00000
    126       3.9374      0.00000
    127       4.1438      0.00000
 k-point     6 :       0.5000    0.0000    0.5000
  band No.  band energies     occupation
    124      -0.1905      1.00000
    125       0.0289      1.00000
    126       4.1416      0.00000
    127       4.2828      0.00000
 k-point     7 :       0.0000    0.5000    0.5000
  band No.  band energies     occupation
    124      -0.0298      1.00000
    125       0.0621      1.00000
    126       3.7268      0.00000
    127       4.1923      0.00000
 k-point     8 :       0.5000    0.5000    0.5000
  band No.  band energies     occupation
    124      -0.0053      1.00000
    125       0.0567      1.00000
    126       4.0290      0.00000
    127       4.2341      0.00000
 spin component 2
 k-point     1 :       0.0000    0.0000    0.0000
  band No.  band energies     occupation
    119      -0.1676      1.00000
    120      -0.0369      1.00000
    121       2.2306      0.00000
    122       2.2822      0.00000
 k-point     2 :       0.5000    0.0000    0.0000
  band No.  band energies     occupation
    119      -0.1017      1.00000
    120      -0.0162      1.00000
    121       2.2787      0.00000
    122       2.3078      0.00000
 k-point     3 :       0.0000    0.5000    0.0000
  band No.  band energies     occupation
    119      -0.1158      1.00000
    120      -0.0015      1.00000
    121       2.2746      0.00000
    122       2.2890      0.00000
 k-point     4 :       0.5000    0.5000    0.0000
  band No.  band energies     occupation
    119      -0.1498      1.00000
    120       0.0944      1.00000
    121       2.3031      0.00000
    122       2.3196      0.00000
 k-point     5 :       0.0000    0.0000    0.5000
  band No.  band energies     occupation
    119      -0.1785      1.00000
    120      -0.0392      1.00000
    121       2.2265      0.00000
    122       2.2692      0.00000
 k-point     6 :       0.5000    0.0000    0.5000
  band No.  band energies     occupation
    119      -0.1870      1.00000
    120       0.0987      1.00000
    121       2.2381      0.00000
    122       2.3033      0.00000
 k-point     7 :       0.0000    0.5000    0.5000
  band No.  band energies     occupation
    119      -0.0363      1.00000
    120       0.0794      1.00000
    121       2.2483      0.00000
    122       2.3069      0.00000
 k-point     8 :       0.5000    0.5000    0.5000
  band No.  band energies     occupation
    119      -0.0607      1.00000
    120       0.0383      1.00000
    121       2.2711      0.00000
    122       2.3237      0.00000
```

The valence top lies at (0.5, 0, 0.5) in spin 2 and the conduction bottom at (0, 0, 0.5) in spin 2, so the gap is 2.2265 − 0.0987 = 2.128 eV. Among these points the least direct gap is 2.139 eV, at (0.5, 0, 0.5). At the same settings the hybrid thus changes the gap by +0.454 eV. Those settings, with no rVV10, a lower cutoff and fewer points, take the gap from r²SCAN+rVV10+U's 1.658 to 1.674 eV, which no error bar here covers. Against the gap of the spectrum's own bands, HSE06's lies 2.1278 − 1.6581 = 0.4697 eV higher. Moving all their empty levels up by that puts their least direct gap at 1.670 + 0.470 = 2.14 eV.

These are the gaps within each spin, from the levels of those two runs.

| Spin | r²SCAN+U (eV) | HSE06 (eV) | Change |
| --- | --- | --- | --- |
| 1 | 3.159 | 3.643 | +0.484 |
| 2 | 1.675 | 2.128 | +0.453 |

For an error bar both were run again on a 1×1×1 mesh. First r²SCAN+U, then HSE06:

```
 spin component 2
 k-point     2 :       0.5000    0.0000   -0.5000
  band No.  band energies     occupation
    119       0.1139      1.00000
    120       0.3610      0.87932
    121       1.9416      0.00000
    122       2.0522      0.00000
```

```
 spin component 2
 k-point     2 :       0.5000    0.0000   -0.5000
  band No.  band energies     occupation
    119      -0.1731      1.00000
    120       0.1187      1.00000
    121       2.1337      0.00000
    122       2.2688      0.00000
```

Filled bands are counted from the number of electrons, so the lower half of each point's levels is filled. VASP prints other occupations for some, since it smears them, and points of no weight don't set its Fermi level.

Here the gaps are 1.9416 − 0.3610 = 1.581 eV and 2.1337 − 0.1187 = 2.015 eV, so the hybrid's change is +0.434 eV. HSE06's gaps on the two meshes differ by |2.1278 − 2.0150| = 0.1128 eV.

Heavy atoms' orbitals make up part of the band edges, so r²SCAN+U was also run with spinors and spin–orbit coupling, self-consistently on a 2×2×2 mesh with the points where the band edges lay without a U added, and with the spins along z. Without the coupling it gave edges that are already printed above. These are the edges with it, where each level holds one electron.

```
 k-point     6 :       0.5000    0.0000    0.5000
  band No.  band energies     occupation
    242       0.1315      1.00000
    243       0.1378      1.00000
    244       0.3405      1.00000
    245       0.3854      1.00000
    246       2.0310      0.00000
    247       2.0673      0.00000
    248       2.1300      0.00000
    249       2.2244      0.00000
 k-point     5 :       0.0000    0.0000    0.5000
  band No.  band energies     occupation
    242       0.1243      1.00000
    243       0.1442      1.00000
    244       0.2192      1.00000
    245       0.2509      1.00000
    246       2.0001      0.00000
    247       2.0374      0.00000
    248       2.0969      0.00000
    249       2.1456      0.00000
```

The gap goes from 2.0352 − 0.3612 = 1.674 eV to 2.0001 − 0.3854 = 1.615 eV, a change of -0.059 eV. Added to HSE06's gap, that gives 2.07 eV. The spectrum below leaves the coupling out.

#### Which transitions are allowed

A transition's oscillator strength along an axis is f = ΔE |r|² / (ħ²/2m), with r the dipole between its two states, read from VASP's file WAVEDER. It is added up over degenerate levels, for one spin. ħ²/2m is 3.810 eV Å². Here and below, physical constants are CODATA's. V1 is the highest filled band and C1 the lowest empty one. Here a transition counts as allowed if f reaches 0.05 along some axis, as forbidden if it stays under 0.001, and as weak in between. These are the lowest at the points of the further run, among those from at most the 11 highest filled bands to at most the 7 lowest empty ones, with r²SCAN+rVV10+U's own energies.

At (0, 0.333, 0.333):

| ΔE (eV) | Spin | From | To | r² along x, y, z (Å²) | f along x | f along y | f along z | Kind |
| --- | --- | --- | --- | --- | --- | --- | --- | --- |
| 1.729 | 2 | V1 (Br p 69% and Tl s 26%) | C1 (Fe d 92%) | 0.1927, 0.0065, 0.1508 | 0.0874 | 0.0030 | 0.0684 | allowed |
| 1.769 | 2 | V1 (Br p 69% and Tl s 26%) | C2 (Fe d 91%) | 0.0276, 0.0420, 0.0162 | 0.0128 | 0.0195 | 0.0075 | weak |
| 1.776 | 2 | V1 (Br p 69% and Tl s 26%) | C3 (Fe d 91%) | 0.0511, 0.0976, 0.0337 | 0.0238 | 0.0455 | 0.0157 | weak |
| 1.864 | 2 | V2 (Br p 64% and Tl s 30%) | C1 (Fe d 92%) | 0.1586, 0.0105, 0.0226 | 0.0776 | 0.0051 | 0.0111 | allowed |
| 1.884 | 2 | V1 (Br p 69% and Tl s 26%) | C4 (Fe d 75% and Br p 20%) | 0.0258, 0.0125, 0.0323 | 0.0128 | 0.0062 | 0.0160 | weak |
| 1.904 | 2 | V2 (Br p 64% and Tl s 30%) | C2 (Fe d 91%) | 0.0576, 0.0197, 0.0747 | 0.0288 | 0.0098 | 0.0373 | weak |
| 1.911 | 2 | V2 (Br p 64% and Tl s 30%) | C3 (Fe d 91%) | 0.0178, 0.0311, 0.0197 | 0.0089 | 0.0156 | 0.0099 | weak |
| 1.988 | 2 | V1 (Br p 69% and Tl s 26%) | C5 (Fe d 73% and Br p 22%) | 0.0059, 0.0955, 0.0188 | 0.0031 | 0.0498 | 0.0098 | weak |
| 2.020 | 2 | V2 (Br p 64% and Tl s 30%) | C4 (Fe d 75% and Br p 20%) | 0.0146, 0.0151, 0.0179 | 0.0078 | 0.0080 | 0.0095 | weak |
| 2.022 | 2 | V3 (Br p 69% and Tl s 25%) | C1 (Fe d 92%) | 0.0317, 0.0009, 0.0120 | 0.0168 | 0.0005 | 0.0064 | weak |
| 2.062 | 2 | V3 (Br p 69% and Tl s 25%) | C2 (Fe d 91%) | 0.0804, 0.0052, 0.0048 | 0.0435 | 0.0028 | 0.0026 | weak |
| 2.069 | 2 | V3 (Br p 69% and Tl s 25%) | C3 (Fe d 91%) | 0.0121, 0.0248, 0.0003 | 0.0066 | 0.0135 | 0.0002 | weak |

At (0.5, 0, -0.5):

| ΔE (eV) | Spin | From | To | r² along x, y, z (Å²) | f along x | f along y | f along z | Kind |
| --- | --- | --- | --- | --- | --- | --- | --- | --- |
| 1.670 | 2 | V1 (Br p 68% and Tl s 27%) | C1 (Fe d 92%) | 0.0001, 0.1063, 0.4439 | 0.0001 | 0.0466 | 0.1946 | allowed |
| 1.728 | 2 | V1 (Br p 68% and Tl s 27%) | C2 (Fe d 90%) | 0.0201, 0.0000, 0.0726 | 0.0091 | 0.0000 | 0.0329 | weak |
| 1.749 | 2 | V1 (Br p 68% and Tl s 27%) | C3 (Fe d 92%) | 0.0004, 0.1124, 0.1140 | 0.0002 | 0.0516 | 0.0523 | allowed |
| 1.874 | 2 | V1 (Br p 68% and Tl s 27%) | C4 (Fe d 75% and Br p 20%) | 0.0146, 0.1190, 0.0394 | 0.0072 | 0.0585 | 0.0194 | allowed |
| 1.919 | 2 | V2 (Br p 71% and Tl s 26%) | C1 (Fe d 92%) | 0.0067, 0.0403, 0.0031 | 0.0034 | 0.0203 | 0.0016 | weak |
| 1.977 | 2 | V2 (Br p 71% and Tl s 26%) | C2 (Fe d 90%) | 0.0027, 0.2228, 0.0965 | 0.0014 | 0.1156 | 0.0501 | allowed |
| 1.998 | 2 | V2 (Br p 71% and Tl s 26%) | C3 (Fe d 92%) | 0.0020, 0.1084, 0.0414 | 0.0010 | 0.0568 | 0.0217 | allowed |
| 2.009 | 2 | V1 (Br p 68% and Tl s 27%) | C5 (Fe d 72% and Br p 24%) | 0.1215, 0.0234, 0.1220 | 0.0641 | 0.0123 | 0.0643 | allowed |
| 2.029 | 2 | V3 (Br p 71% and Tl s 24%) | C1 (Fe d 92%) | 0.0232, 0.1174, 0.0967 | 0.0123 | 0.0625 | 0.0515 | allowed |
| 2.071 | 2 | V4 (Br p 75% and Tl s 18%) | C1 (Fe d 92%) | 0.0193, 0.0017, 0.0482 | 0.0105 | 0.0009 | 0.0262 | weak |
| 2.087 | 2 | V3 (Br p 71% and Tl s 24%) | C2 (Fe d 90%) | 0.0319, 0.0076, 0.0003 | 0.0175 | 0.0042 | 0.0001 | weak |
| 2.108 | 2 | V3 (Br p 71% and Tl s 24%) | C3 (Fe d 92%) | 0.0091, 0.1363, 0.0098 | 0.0050 | 0.0754 | 0.0054 | allowed |

At (0, 0, -0.5):

| ΔE (eV) | Spin | From | To | r² along x, y, z (Å²) | f along x | f along y | f along z | Kind |
| --- | --- | --- | --- | --- | --- | --- | --- | --- |
| 1.796 | 2 | V1 (Br p 65% and Tl s 31%) | C1 (Fe d 92%) | 0.0546, 0.0039, 0.2225 | 0.0257 | 0.0018 | 0.1049 | allowed |
| 1.836 | 2 | V1 (Br p 65% and Tl s 31%) | C2 (Fe d 90%) | 0.0015, 0.0000, 0.0417 | 0.0007 | 0.0000 | 0.0201 | weak |
| 1.857 | 2 | V1 (Br p 65% and Tl s 31%) | C3 (Fe d 91%) | 0.0771, 0.0576, 0.1600 | 0.0376 | 0.0281 | 0.0780 | allowed |
| 1.913 | 2 | V1 (Br p 65% and Tl s 31%) | C4 (Fe d 78% and Br p 16%) | 0.0691, 0.0000, 0.0158 | 0.0347 | 0.0000 | 0.0080 | weak |
| 1.922 | 2 | V2 (Br p 61% and Tl s 32%) | C1 (Fe d 92%) | 0.2090, 0.0134, 0.0088 | 0.1054 | 0.0067 | 0.0044 | allowed |
| 1.962 | 2 | V2 (Br p 61% and Tl s 32%) | C2 (Fe d 90%) | 0.0546, 0.0315, 0.0002 | 0.0281 | 0.0162 | 0.0001 | weak |
| 1.972 | 2 | V3 (Br p 75% and Tl s 21%) | C1 (Fe d 92%) | 0.0376, 0.0648, 0.0905 | 0.0194 | 0.0335 | 0.0468 | weak |
| 1.983 | 2 | V2 (Br p 61% and Tl s 32%) | C3 (Fe d 91%) | 0.0230, 0.0002, 0.0610 | 0.0120 | 0.0001 | 0.0318 | weak |
| 2.012 | 2 | V3 (Br p 75% and Tl s 21%) | C2 (Fe d 90%) | 0.1213, 0.2470, 0.0076 | 0.0640 | 0.1304 | 0.0040 | allowed |
| 2.033 | 2 | V3 (Br p 75% and Tl s 21%) | C3 (Fe d 91%) | 0.0740, 0.0870, 0.0555 | 0.0395 | 0.0464 | 0.0296 | weak |
| 2.039 | 2 | V2 (Br p 61% and Tl s 32%) | C4 (Fe d 78% and Br p 16%) | 0.0019, 0.2674, 0.0429 | 0.0010 | 0.1431 | 0.0230 | allowed |
| 2.055 | 2 | V4 (Br p 79% and Tl s 16%) | C1 (Fe d 92%) | 0.0001, 0.0201, 0.0187 | 0.0000 | 0.0109 | 0.0101 | weak |

At Γ:

| ΔE (eV) | Spin | From | To | r² along x, y, z (Å²) | f along x | f along y | f along z | Kind |
| --- | --- | --- | --- | --- | --- | --- | --- | --- |
| 1.790 | 2 | V1 (Br p 66% and Tl s 31%) | C1 (Fe d 91%) | 0.1673, 0.1042, 0.0225 | 0.0786 | 0.0490 | 0.0106 | allowed |
| 1.843 | 2 | V1 (Br p 66% and Tl s 31%) | C2 (Fe d 90%) | 0.0858, 0.0193, 0.0820 | 0.0415 | 0.0094 | 0.0396 | weak |
| 1.856 | 2 | V1 (Br p 66% and Tl s 31%) | C3 (Fe d 91%) | 0.0189, 0.1175, 0.0210 | 0.0092 | 0.0573 | 0.0102 | allowed |
| 1.906 | 2 | V2 (Br p 65% and Tl s 29%) | C1 (Fe d 91%) | 0.0975, 0.0373, 0.0000 | 0.0488 | 0.0186 | 0.0000 | weak |
| 1.942 | 2 | V1 (Br p 66% and Tl s 31%) | C4 (Fe d 76% and Br p 18%) | 0.0073, 0.0093, 0.0006 | 0.0037 | 0.0047 | 0.0003 | weak |
| 1.958 | 2 | V2 (Br p 65% and Tl s 29%) | C2 (Fe d 90%) | 0.0134, 0.0916, 0.0045 | 0.0069 | 0.0471 | 0.0023 | weak |
| 1.971 | 2 | V2 (Br p 65% and Tl s 29%) | C3 (Fe d 91%) | 0.0186, 0.0142, 0.0008 | 0.0096 | 0.0073 | 0.0004 | weak |
| 1.981 | 2 | V3 (Br p 73% and Tl s 23%) | C1 (Fe d 91%) | 0.0250, 0.0320, 0.0087 | 0.0130 | 0.0166 | 0.0045 | weak |
| 2.028 | 2 | V1 (Br p 66% and Tl s 31%) | C5 (Fe d 73% and Br p 21%) | 0.0068, 0.0115, 0.2753 | 0.0036 | 0.0061 | 0.1465 | allowed |
| 2.034 | 2 | V3 (Br p 73% and Tl s 23%) | C2 (Fe d 90%) | 0.0002, 0.0018, 0.0285 | 0.0001 | 0.0009 | 0.0152 | weak |
| 2.045 | 2 | V4 (Br p 64% and Tl s 28%) | C1 (Fe d 91%) | 0.0355, 0.0069, 0.0287 | 0.0190 | 0.0037 | 0.0154 | weak |
| 2.047 | 2 | V3 (Br p 73% and Tl s 23%) | C3 (Fe d 91%) | 0.0404, 0.0031, 0.1571 | 0.0217 | 0.0016 | 0.0844 | allowed |

The lowest transition, at (0.5, 0, -0.5), goes from Br p 68% and Tl s 27% to Fe d 92%. It is allowed, with f = 0.195 along z.

#### The spectrum

These are rows of VASP's imaginary part, every 0.1 eV and then every 0.5, on the 3×3×3 mesh, from just under the gap, before any shift.

```
  frequency dependent IMAGINARY DIELECTRIC FUNCTION (independent particle, no local field effects) density-density
     E(ev)      X         Y         Z
    1.400000    0.000002    0.000001    0.000002
    1.500000    0.000520    0.000275    0.000847
    1.600000    0.026494    0.020445    0.046006
    1.700000    0.251888    0.267456    0.407880
    1.800000    0.672217    0.778174    0.754690
    1.900000    0.984676    1.093727    0.879307
    2.000000    0.970836    1.253113    1.312804
    2.100000    0.963750    1.243997    1.238792
    2.200000    0.993685    1.237556    1.080175
    2.300000    1.019072    1.365494    1.233601
    2.400000    0.975954    1.450893    1.214555
    2.500000    1.080372    1.249301    1.132580
    2.600000    1.287949    1.064956    1.084182
    2.700000    1.158751    1.020806    0.993011
    2.800000    0.962396    1.036280    0.949393
    2.900000    0.936396    1.008034    0.946341
    3.000000    0.892944    0.927387    0.828265
    3.100000    0.839195    0.923035    0.661615
    3.200000    0.984675    1.030271    0.704290
    3.300000    1.291239    1.253851    0.871377
    3.400000    1.415970    1.415966    1.081115
    3.500000    1.440386    1.700350    1.189901
    3.600000    1.618510    1.937904    1.402697
    3.700000    1.867603    2.037967    1.608622
    3.800000    2.182742    2.430832    1.731740
    3.900000    2.509970    2.763607    2.046972
    4.000000    3.310685    3.379473    2.545813
    4.100000    4.446083    3.875097    3.227924
    4.200000    5.190661    3.974716    3.724209
    4.300000    5.262172    4.145010    4.147337
    4.400000    5.636907    5.055922    4.803058
    4.500000    5.949007    5.796936    5.210602
    4.600000    5.653774    6.065592    5.888374
    4.700000    5.560864    6.037018    6.552105
    4.800000    5.927215    6.450067    6.615222
    4.900000    6.187522    6.874212    6.807949
    5.000000    6.336894    6.996892    7.624030
    5.100000    6.219790    7.102552    7.845822
    5.200000    5.874924    6.999991    7.274385
    5.300000    6.058744    6.905250    7.087541
    5.400000    6.554118    7.198265    7.147323
    5.500000    6.861297    7.588125    7.518850
    5.600000    6.978941    8.118871    8.281929
    5.700000    6.635200    8.659237    7.940774
    5.800000    6.455381    8.846757    7.360934
    5.900000    6.363071    8.586102    7.024316
    6.000000    6.598724    8.026187    6.950785
    6.100000    6.390821    7.531362    6.868493
    6.200000    5.885079    7.140362    6.458515
    6.300000    5.682999    6.589675    6.214386
    6.400000    5.282152    6.130571    5.915578
    6.500000    5.106262    5.998896    5.645676
    6.600000    5.202895    5.709761    5.621430
    6.700000    5.118997    5.437379    5.425008
    6.800000    4.941771    5.309656    5.082290
    6.900000    4.838652    5.080030    5.018746
    7.000000    4.636845    4.643019    4.719411
    7.100000    4.312747    4.228524    4.315514
    7.200000    3.994600    3.999658    4.078952
    7.300000    3.806062    3.575954    3.733775
    7.400000    3.597095    3.246344    3.399139
    7.500000    3.379466    3.239277    3.096817
    7.600000    3.436310    3.129430    2.867735
    7.700000    3.483099    2.928601    2.774300
    7.800000    3.327192    2.603243    2.637922
    7.900000    3.153085    2.328141    2.386674
    8.000000    2.940076    2.107071    2.144460
    8.100000    2.567747    1.907284    1.982508
    8.200000    2.239752    1.751815    1.830520
    8.300000    2.091521    1.664483    1.770878
    8.400000    2.031456    1.668174    1.815903
    8.500000    1.934583    1.632402    1.752159
    8.600000    1.923598    1.639188    1.703451
    8.700000    2.005176    1.644647    1.825433
    8.800000    1.991224    1.673768    2.018835
    8.900000    1.984853    1.875394    2.078916
    9.000000    2.114974    2.099803    2.172783
    9.100000    2.309102    2.322841    2.297924
    9.200000    2.373013    2.581328    2.406886
    9.300000    2.507334    2.675091    2.531503
    9.400000    2.747387    2.800487    2.639647
    9.500000    2.765204    2.864345    2.781342
    9.600000    2.868172    2.892587    2.977351
    9.700000    2.944818    2.860984    2.990448
    9.800000    2.908625    2.870514    2.984366
    9.900000    2.946178    3.058596    3.115866
   10.000000    3.127616    3.222201    3.230126
   10.100000    3.209730    3.203221    3.219193
   10.200000    3.249300    3.074112    3.215629
   10.300000    3.335891    3.081545    3.229895
   10.400000    3.269705    3.096188    3.291565
   10.500000    3.174865    3.129634    3.316487
   10.600000    3.071608    3.056068    3.200575
   10.700000    2.988224    2.902222    3.121758
   10.800000    2.897318    2.722488    3.128451
   10.900000    2.895154    2.668818    3.059742
   11.000000    2.941682    2.765487    2.958215
   11.100000    2.908754    2.757860    2.879246
   11.200000    2.842819    2.664826    2.805795
   11.300000    2.764158    2.577600    2.661637
   11.400000    2.653917    2.480104    2.549155
   11.500000    2.569102    2.371925    2.485172
   11.600000    2.556726    2.301289    2.497043
   12.000000    2.182382    2.002006    2.103639
   12.500000    1.860807    1.576069    1.761794
   13.000000    1.683867    1.532513    1.603494
   13.500000    1.575747    1.464401    1.519897
   14.000000    1.680050    1.579019    1.542835
   14.500000    1.616814    1.546260    1.529218
   15.000000    1.459353    1.527985    1.457458
   15.500000    1.460279    1.567045    1.548838
   16.000000    1.324380    1.394307    1.401406
   16.500000    1.039989    1.091978    1.046934
   17.000000    0.772136    0.748422    0.761604
   17.500000    0.741728    0.780673    0.772340
   18.000000    0.570860    0.572998    0.562083
   18.500000    0.578374    0.597767    0.594410
   19.000000    0.547709    0.548690    0.545226
   19.500000    0.528477    0.522782    0.533343
   20.000000    0.482588    0.486018    0.497740
   20.500000    0.437803    0.422650    0.439429
   21.000000    0.420920    0.395163    0.393544
   21.500000    0.369925    0.348709    0.351077
   22.000000    0.343930    0.333554    0.337854
   22.500000    0.337771    0.322972    0.335922
   23.000000    0.313498    0.303037    0.307750
   23.500000    0.322000    0.299242    0.292269
   24.000000    0.296567    0.293064    0.286398
```

Every transition under 30 eV was moved up by the 0.470 eV that brings the gap to HSE06's, with its dipole kept, and ε₁ was found again. That takes the mean static permittivity from 5.26 to 4.93, with principal values from 4.72 to 5.06.

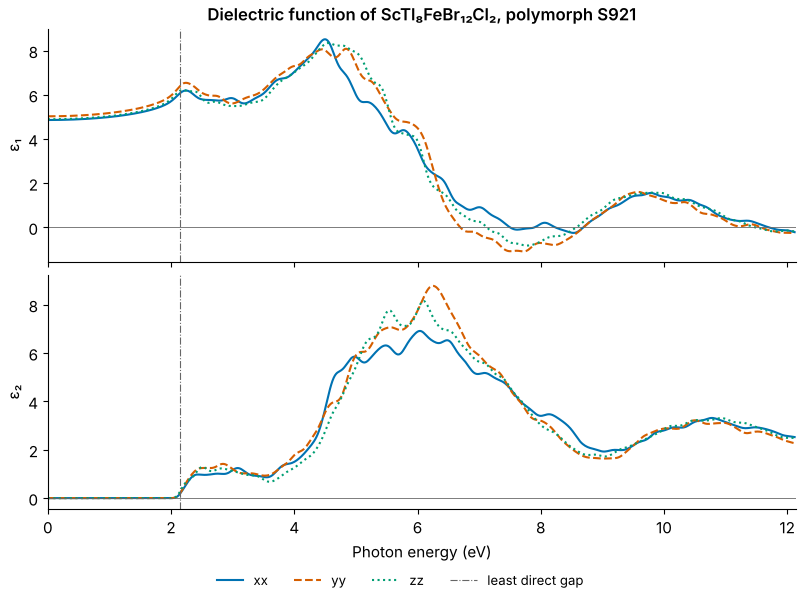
The real (top) and imaginary (bottom) diagonal parts of the dielectric tensor from independent transitions in r²SCAN+rVV10+U, moved up by 0.47 eV to HSE06's gap, smoothed by 0.05 eV.

The table gives the tensor that results, in the axes above, each value as a mean over 0.02 eV. The complex index is n + ik = √ε, the absorption coefficient is α = 4πk/λ, and the reflectance face on is |(√ε − 1)/(√ε + 1)|². In the table n, k and α are those of the mean of the tensor's diagonal, and R is the mean over its three principal polarisations.

| Energy (eV) | ε₁ xx | ε₁ yy | ε₁ zz | ε₁ xy | ε₁ xz | ε₁ yz | ε₂ xx | ε₂ yy | ε₂ zz | ε₂ xy | ε₂ xz | ε₂ yz | n | k | α (1/µm) | R (%) |
| --- | --- | --- | --- | --- | --- | --- | --- | --- | --- | --- | --- | --- | --- | --- | --- | --- |
| 0.0 | 4.86 | 5.03 | 4.89 | 0.04 | -0.15 | -0.01 | 0.00 | 0.00 | 0.00 | 0.00 | 0.00 | 0.00 | 2.220 | 0.000 | 0.00 | 14.3 |
| 0.5 | 4.89 | 5.06 | 4.93 | 0.04 | -0.15 | -0.01 | 0.00 | 0.00 | 0.00 | 0.00 | 0.00 | 0.00 | 2.227 | 0.000 | 0.00 | 14.5 |
| 1.0 | 4.99 | 5.17 | 5.03 | 0.04 | -0.16 | -0.01 | 0.00 | 0.00 | 0.00 | 0.00 | 0.00 | 0.00 | 2.251 | 0.000 | 0.00 | 14.8 |
| 1.2 | 5.06 | 5.25 | 5.10 | 0.05 | -0.16 | -0.01 | 0.00 | 0.00 | 0.00 | 0.00 | 0.00 | 0.00 | 2.266 | 0.000 | 0.00 | 15.0 |
| 1.3 | 5.10 | 5.29 | 5.14 | 0.05 | -0.17 | -0.01 | 0.00 | 0.00 | 0.00 | 0.00 | 0.00 | 0.00 | 2.276 | 0.000 | 0.00 | 15.2 |
| 1.4 | 5.15 | 5.34 | 5.19 | 0.05 | -0.17 | -0.01 | 0.00 | 0.00 | 0.00 | 0.00 | 0.00 | 0.00 | 2.286 | 0.000 | 0.00 | 15.3 |
| 1.5 | 5.20 | 5.40 | 5.25 | 0.05 | -0.17 | -0.01 | 0.00 | 0.00 | 0.00 | 0.00 | 0.00 | 0.00 | 2.299 | 0.000 | 0.00 | 15.5 |
| 1.6 | 5.26 | 5.47 | 5.31 | 0.06 | -0.18 | 0.00 | 0.00 | 0.00 | 0.00 | 0.00 | 0.00 | 0.00 | 2.313 | 0.000 | 0.00 | 15.7 |
| 1.7 | 5.34 | 5.55 | 5.39 | 0.06 | -0.18 | 0.00 | 0.00 | 0.00 | 0.00 | 0.00 | 0.00 | 0.00 | 2.329 | 0.000 | 0.00 | 15.9 |
| 1.8 | 5.42 | 5.65 | 5.48 | 0.06 | -0.19 | 0.00 | 0.00 | 0.00 | 0.00 | 0.00 | 0.00 | 0.00 | 2.349 | 0.000 | 0.00 | 16.2 |
| 1.9 | 5.54 | 5.77 | 5.61 | 0.07 | -0.20 | 0.00 | 0.00 | 0.00 | 0.00 | 0.00 | 0.00 | 0.00 | 2.375 | 0.000 | 0.00 | 16.6 |
| 2.0 | 5.69 | 5.95 | 5.79 | 0.09 | -0.22 | 0.00 | 0.00 | 0.00 | 0.00 | 0.00 | 0.00 | 0.00 | 2.410 | 0.000 | 0.00 | 17.1 |
| 2.1 | 5.95 | 6.25 | 6.10 | 0.12 | -0.26 | 0.01 | 0.00 | 0.00 | 0.00 | 0.00 | 0.00 | 0.00 | 2.470 | 0.000 | 0.00 | 17.9 |
| 2.2 | 6.21 | 6.57 | 6.27 | 0.15 | -0.20 | 0.08 | 0.38 | 0.43 | 0.56 | 0.09 | -0.13 | 0.02 | 2.521 | 0.090 | 2.01 | 18.7 |
| 2.3 | 6.18 | 6.51 | 6.12 | 0.06 | -0.08 | 0.05 | 0.79 | 0.88 | 0.76 | 0.16 | -0.05 | 0.16 | 2.509 | 0.161 | 3.75 | 18.7 |
| 2.4 | 5.91 | 6.33 | 6.21 | -0.05 | -0.15 | -0.11 | 1.00 | 1.18 | 1.02 | 0.12 | 0.07 | 0.19 | 2.489 | 0.214 | 5.20 | 18.5 |
| 2.5 | 5.78 | 6.07 | 5.86 | -0.08 | -0.27 | -0.25 | 0.96 | 1.25 | 1.37 | -0.01 | 0.03 | 0.08 | 2.442 | 0.244 | 6.18 | 18.0 |
| 2.6 | 5.76 | 5.97 | 5.58 | 0.07 | -0.26 | -0.26 | 0.96 | 1.25 | 1.13 | -0.08 | -0.05 | -0.09 | 2.413 | 0.231 | 6.09 | 17.5 |
| 2.7 | 5.76 | 5.97 | 5.73 | 0.12 | -0.24 | -0.18 | 1.01 | 1.24 | 1.12 | 0.09 | -0.06 | -0.24 | 2.423 | 0.232 | 6.34 | 17.7 |
| 2.8 | 5.72 | 5.91 | 5.62 | -0.03 | -0.25 | 0.04 | 1.01 | 1.42 | 1.25 | 0.09 | -0.07 | -0.32 | 2.411 | 0.255 | 7.23 | 17.6 |
| 2.9 | 5.80 | 5.65 | 5.50 | -0.01 | -0.24 | 0.18 | 0.99 | 1.40 | 1.19 | -0.02 | -0.12 | -0.16 | 2.391 | 0.250 | 7.34 | 17.3 |
| 3.0 | 5.88 | 5.59 | 5.49 | 0.04 | -0.19 | 0.19 | 1.17 | 1.19 | 1.12 | -0.01 | -0.12 | -0.06 | 2.390 | 0.243 | 7.39 | 17.2 |
| 3.1 | 5.68 | 5.70 | 5.48 | 0.05 | -0.16 | 0.18 | 1.28 | 1.04 | 1.06 | -0.03 | -0.11 | 0.07 | 2.383 | 0.236 | 7.42 | 17.1 |
| 3.2 | 5.58 | 5.86 | 5.55 | 0.13 | -0.11 | 0.04 | 1.09 | 1.02 | 0.96 | -0.04 | -0.08 | 0.12 | 2.389 | 0.214 | 6.95 | 17.1 |
| 3.3 | 5.74 | 5.94 | 5.65 | 0.18 | -0.14 | -0.03 | 0.93 | 1.03 | 0.95 | 0.06 | 0.00 | 0.06 | 2.412 | 0.201 | 6.74 | 17.4 |
| 3.4 | 5.89 | 6.03 | 5.68 | 0.13 | -0.21 | -0.04 | 0.93 | 0.99 | 0.93 | 0.11 | -0.02 | -0.01 | 2.430 | 0.196 | 6.74 | 17.6 |
| 3.5 | 6.04 | 6.22 | 5.76 | 0.10 | -0.18 | 0.02 | 0.87 | 0.92 | 0.76 | 0.12 | -0.04 | -0.05 | 2.457 | 0.173 | 6.14 | 18.0 |
| 3.6 | 6.34 | 6.50 | 6.08 | 0.09 | -0.19 | 0.05 | 0.85 | 0.95 | 0.65 | 0.12 | 0.00 | -0.03 | 2.516 | 0.162 | 5.92 | 18.8 |
| 3.7 | 6.66 | 6.78 | 6.41 | 0.12 | -0.23 | 0.11 | 1.07 | 1.09 | 0.75 | 0.18 | 0.00 | -0.03 | 2.580 | 0.188 | 7.05 | 19.7 |
| 3.8 | 6.74 | 6.96 | 6.67 | 0.05 | -0.26 | 0.19 | 1.36 | 1.32 | 0.94 | 0.25 | -0.02 | 0.09 | 2.616 | 0.231 | 8.88 | 20.3 |
| 3.9 | 6.78 | 7.17 | 6.81 | -0.03 | -0.23 | 0.09 | 1.41 | 1.47 | 1.12 | 0.25 | -0.06 | 0.24 | 2.642 | 0.252 | 9.97 | 20.7 |
| 4.0 | 7.03 | 7.32 | 7.02 | -0.10 | -0.17 | -0.06 | 1.49 | 1.81 | 1.24 | 0.21 | 0.00 | 0.28 | 2.684 | 0.282 | 11.42 | 21.4 |
| 4.1 | 7.31 | 7.36 | 7.23 | -0.09 | -0.22 | -0.25 | 1.68 | 1.92 | 1.46 | 0.22 | 0.09 | 0.21 | 2.719 | 0.310 | 12.89 | 21.9 |
| 4.2 | 7.58 | 7.68 | 7.39 | -0.26 | -0.30 | -0.28 | 1.96 | 2.13 | 1.65 | 0.25 | 0.12 | -0.02 | 2.770 | 0.345 | 14.67 | 22.7 |
| 4.3 | 7.85 | 7.85 | 7.70 | -0.37 | -0.33 | -0.15 | 2.26 | 2.55 | 1.81 | 0.02 | 0.17 | -0.10 | 2.820 | 0.391 | 17.05 | 23.5 |
| 4.4 | 8.30 | 8.04 | 8.05 | -0.19 | -0.48 | -0.06 | 2.71 | 2.92 | 2.19 | -0.18 | 0.29 | -0.09 | 2.887 | 0.452 | 20.14 | 24.6 |
| 4.5 | 8.59 | 8.05 | 8.33 | -0.06 | -0.88 | -0.02 | 3.66 | 3.57 | 2.73 | -0.10 | 0.24 | 0.00 | 2.940 | 0.564 | 25.74 | 25.8 |
| 4.6 | 8.24 | 7.74 | 8.34 | 0.03 | -1.02 | -0.12 | 4.78 | 3.97 | 3.44 | -0.06 | -0.23 | 0.03 | 2.930 | 0.693 | 32.33 | 26.4 |
| 4.7 | 7.36 | 7.66 | 8.19 | 0.01 | -0.85 | -0.15 | 5.24 | 3.97 | 3.83 | 0.14 | -0.43 | -0.07 | 2.882 | 0.754 | 35.93 | 26.3 |
| 4.8 | 7.04 | 8.10 | 8.27 | -0.27 | -0.76 | -0.09 | 5.33 | 4.34 | 4.35 | 0.16 | -0.59 | -0.06 | 2.907 | 0.804 | 39.10 | 26.9 |
| 4.9 | 6.65 | 8.03 | 8.04 | -0.31 | -0.57 | -0.19 | 5.75 | 5.35 | 4.93 | -0.16 | -0.67 | -0.03 | 2.903 | 0.921 | 45.72 | 27.8 |
| 5.0 | 5.96 | 7.38 | 7.95 | -0.12 | -0.48 | -0.30 | 5.91 | 5.97 | 5.39 | -0.21 | -0.64 | -0.24 | 2.849 | 1.010 | 51.19 | 28.0 |
| 5.1 | 5.62 | 6.76 | 7.65 | -0.11 | -0.39 | -0.01 | 5.58 | 6.06 | 6.14 | -0.13 | -0.71 | -0.47 | 2.793 | 1.061 | 54.82 | 27.9 |
| 5.2 | 5.71 | 6.68 | 6.95 | -0.19 | -0.23 | 0.10 | 5.67 | 6.09 | 6.61 | -0.24 | -0.57 | -0.24 | 2.770 | 1.106 | 58.27 | 28.1 |
| 5.3 | 5.51 | 6.51 | 6.51 | 0.01 | -0.38 | 0.03 | 5.98 | 6.58 | 6.60 | -0.46 | -0.43 | -0.42 | 2.744 | 1.164 | 62.51 | 28.5 |
| 5.4 | 5.15 | 5.98 | 6.49 | 0.33 | -0.56 | 0.45 | 6.24 | 6.94 | 7.03 | -0.25 | -0.57 | -0.56 | 2.721 | 1.238 | 67.75 | 29.2 |
| 5.5 | 4.65 | 5.51 | 5.75 | 0.20 | -0.49 | 0.83 | 6.36 | 7.04 | 7.81 | 0.04 | -0.86 | -0.08 | 2.659 | 1.329 | 74.11 | 29.7 |
| 5.6 | 4.21 | 5.04 | 4.59 | 0.03 | -0.21 | 0.63 | 6.10 | 7.08 | 7.69 | -0.03 | -0.78 | 0.33 | 2.546 | 1.367 | 77.57 | 29.4 |
| 5.7 | 4.32 | 4.80 | 4.28 | 0.10 | -0.42 | 0.43 | 5.86 | 6.94 | 7.15 | -0.05 | -0.67 | 0.55 | 2.498 | 1.331 | 76.89 | 28.5 |
| 5.8 | 4.45 | 4.79 | 4.23 | -0.03 | -0.50 | 0.09 | 6.24 | 6.99 | 7.11 | 0.12 | -0.97 | 0.59 | 2.512 | 1.350 | 79.36 | 28.9 |
| 5.9 | 4.08 | 4.71 | 4.15 | -0.37 | -0.37 | 0.02 | 6.64 | 7.30 | 7.19 | -0.16 | -1.22 | 0.52 | 2.507 | 1.404 | 83.98 | 29.6 |
| 6.0 | 3.60 | 4.53 | 4.05 | -0.11 | -0.05 | -0.20 | 6.93 | 7.72 | 7.75 | -0.61 | -1.54 | 0.63 | 2.506 | 1.490 | 90.60 | 30.7 |
| 6.1 | 2.88 | 4.09 | 2.98 | 0.28 | 0.58 | -0.51 | 6.87 | 8.32 | 8.31 | -0.66 | -1.40 | 0.46 | 2.431 | 1.611 | 99.60 | 32.2 |
| 6.2 | 2.55 | 3.20 | 2.01 | 0.70 | 0.67 | -0.59 | 6.57 | 8.79 | 7.74 | -0.45 | -0.92 | 0.11 | 2.314 | 1.663 | 104.53 | 32.7 |
| 6.3 | 2.34 | 2.17 | 1.72 | 0.69 | 0.57 | -0.40 | 6.42 | 8.77 | 7.24 | 0.01 | -0.78 | 0.00 | 2.218 | 1.685 | 107.61 | 32.7 |
| 6.4 | 2.23 | 1.28 | 1.60 | 0.52 | 0.46 | -0.44 | 6.42 | 8.41 | 6.97 | 0.06 | -0.69 | 0.03 | 2.141 | 1.697 | 110.09 | 32.7 |
| 6.5 | 1.74 | 0.72 | 1.37 | 0.59 | 0.48 | -0.54 | 6.60 | 7.87 | 6.96 | 0.16 | -0.85 | -0.11 | 2.066 | 1.729 | 113.90 | 33.3 |
| 6.6 | 1.16 | 0.33 | 0.87 | 0.47 | 0.70 | -0.51 | 6.22 | 7.44 | 6.78 | 0.36 | -0.75 | -0.35 | 1.955 | 1.743 | 116.58 | 33.6 |
| 6.7 | 1.03 | -0.04 | 0.62 | 0.32 | 0.66 | -0.34 | 5.85 | 6.98 | 6.36 | 0.39 | -0.59 | -0.47 | 1.865 | 1.715 | 116.45 | 33.1 |
| 6.8 | 0.80 | -0.23 | 0.45 | 0.21 | 0.65 | -0.21 | 5.57 | 6.41 | 6.14 | 0.42 | -0.60 | -0.57 | 1.788 | 1.690 | 116.47 | 32.7 |
| 6.9 | 0.80 | -0.16 | 0.27 | 0.07 | 0.70 | -0.01 | 5.18 | 6.08 | 5.81 | 0.35 | -0.59 | -0.60 | 1.732 | 1.642 | 114.85 | 31.7 |
| 7.0 | 0.96 | -0.32 | 0.29 | 0.11 | 0.78 | 0.16 | 5.12 | 5.93 | 5.62 | 0.25 | -0.55 | -0.59 | 1.713 | 1.621 | 115.01 | 31.4 |
| 7.1 | 0.79 | -0.47 | 0.08 | 0.12 | 0.91 | 0.38 | 5.21 | 5.60 | 5.59 | 0.29 | -0.53 | -0.52 | 1.674 | 1.633 | 117.52 | 31.9 |
| 7.2 | 0.54 | -0.51 | -0.21 | 0.12 | 1.07 | 0.53 | 5.06 | 5.39 | 5.31 | 0.27 | -0.30 | -0.26 | 1.611 | 1.630 | 118.92 | 32.4 |
| 7.3 | 0.43 | -0.69 | -0.22 | 0.12 | 0.98 | 0.43 | 4.91 | 5.28 | 5.05 | 0.34 | -0.03 | -0.05 | 1.569 | 1.619 | 119.78 | 32.4 |
| 7.4 | 0.22 | -1.00 | -0.47 | 0.05 | 0.81 | 0.39 | 4.80 | 4.96 | 4.98 | 0.35 | 0.04 | -0.06 | 1.502 | 1.635 | 122.62 | 33.2 |
| 7.5 | -0.01 | -1.10 | -0.71 | 0.02 | 0.77 | 0.44 | 4.55 | 4.49 | 4.57 | 0.36 | 0.01 | 0.09 | 1.409 | 1.611 | 122.44 | 33.4 |
| 7.6 | -0.12 | -1.04 | -0.71 | -0.07 | 0.79 | 0.34 | 4.21 | 4.16 | 4.24 | 0.36 | 0.10 | 0.25 | 1.346 | 1.561 | 120.23 | 32.7 |
| 7.7 | -0.07 | -1.11 | -0.80 | -0.10 | 0.71 | 0.16 | 3.92 | 3.89 | 3.99 | 0.27 | 0.18 | 0.30 | 1.290 | 1.524 | 118.96 | 32.4 |
| 7.8 | -0.04 | -1.04 | -0.83 | -0.07 | 0.64 | 0.05 | 3.75 | 3.44 | 3.62 | 0.25 | 0.22 | 0.24 | 1.229 | 1.466 | 115.89 | 31.6 |
| 7.9 | -0.02 | -0.75 | -0.77 | -0.06 | 0.56 | 0.00 | 3.51 | 3.23 | 3.30 | 0.22 | 0.21 | 0.20 | 1.199 | 1.396 | 111.77 | 29.9 |
| 8.0 | 0.18 | -0.69 | -0.64 | 0.02 | 0.59 | -0.05 | 3.37 | 3.22 | 3.01 | 0.25 | 0.18 | 0.15 | 1.191 | 1.343 | 108.92 | 28.7 |
| 8.1 | 0.22 | -0.74 | -0.47 | 0.01 | 0.61 | -0.07 | 3.48 | 3.08 | 2.84 | 0.38 | 0.29 | 0.09 | 1.187 | 1.319 | 108.29 | 28.3 |
| 8.2 | 0.04 | -0.81 | -0.39 | -0.12 | 0.50 | -0.05 | 3.44 | 2.85 | 2.75 | 0.45 | 0.38 | 0.04 | 1.151 | 1.309 | 108.80 | 28.2 |
| 8.3 | -0.07 | -0.76 | -0.40 | -0.25 | 0.44 | -0.03 | 3.27 | 2.51 | 2.56 | 0.42 | 0.36 | 0.02 | 1.095 | 1.269 | 106.76 | 27.7 |
| 8.4 | -0.16 | -0.59 | -0.32 | -0.36 | 0.38 | 0.00 | 3.09 | 2.26 | 2.30 | 0.35 | 0.41 | 0.01 | 1.053 | 1.211 | 103.08 | 26.4 |
| 8.5 | -0.25 | -0.43 | -0.14 | -0.41 | 0.27 | 0.02 | 2.85 | 2.04 | 2.10 | 0.20 | 0.40 | 0.02 | 1.018 | 1.144 | 98.58 | 24.6 |
| 8.6 | -0.23 | -0.22 | 0.04 | -0.35 | 0.23 | 0.03 | 2.45 | 1.86 | 1.94 | 0.08 | 0.32 | 0.02 | 0.987 | 1.055 | 91.93 | 22.3 |
| 8.7 | 0.03 | 0.02 | 0.27 | -0.25 | 0.25 | 0.02 | 2.18 | 1.72 | 1.80 | 0.05 | 0.30 | 0.05 | 1.001 | 0.948 | 83.59 | 18.7 |
| 8.8 | 0.27 | 0.27 | 0.53 | -0.20 | 0.25 | 0.02 | 2.06 | 1.66 | 1.78 | 0.12 | 0.34 | 0.03 | 1.055 | 0.870 | 77.62 | 15.5 |
| 8.9 | 0.44 | 0.45 | 0.65 | -0.25 | 0.20 | 0.06 | 2.01 | 1.66 | 1.81 | 0.13 | 0.35 | 0.05 | 1.099 | 0.832 | 75.08 | 14.0 |
| 9.0 | 0.63 | 0.65 | 0.80 | -0.24 | 0.20 | 0.04 | 1.91 | 1.63 | 1.73 | 0.13 | 0.35 | 0.11 | 1.135 | 0.773 | 70.52 | 12.1 |
| 9.1 | 0.86 | 0.83 | 1.07 | -0.28 | 0.16 | -0.02 | 1.95 | 1.65 | 1.73 | 0.16 | 0.43 | 0.13 | 1.209 | 0.734 | 67.72 | 10.7 |
| 9.2 | 0.95 | 1.02 | 1.28 | -0.36 | 0.03 | -0.07 | 2.01 | 1.64 | 1.89 | 0.13 | 0.43 | 0.10 | 1.270 | 0.727 | 67.76 | 10.6 |
| 9.3 | 1.07 | 1.31 | 1.33 | -0.38 | -0.03 | -0.08 | 1.98 | 1.71 | 2.04 | 0.06 | 0.34 | 0.08 | 1.325 | 0.721 | 67.93 | 10.7 |
| 9.4 | 1.28 | 1.50 | 1.40 | -0.40 | -0.01 | -0.12 | 2.02 | 1.96 | 2.10 | -0.01 | 0.31 | 0.04 | 1.387 | 0.730 | 69.52 | 11.1 |
| 9.5 | 1.43 | 1.57 | 1.48 | -0.35 | -0.05 | -0.06 | 2.18 | 2.16 | 2.20 | -0.07 | 0.35 | -0.01 | 1.438 | 0.758 | 72.95 | 11.8 |
| 9.6 | 1.44 | 1.63 | 1.53 | -0.32 | -0.18 | -0.05 | 2.34 | 2.41 | 2.33 | -0.04 | 0.31 | 0.05 | 1.475 | 0.801 | 77.91 | 13.0 |
| 9.7 | 1.49 | 1.50 | 1.56 | -0.40 | -0.20 | -0.11 | 2.38 | 2.62 | 2.43 | -0.05 | 0.17 | 0.02 | 1.487 | 0.833 | 81.94 | 13.8 |
| 9.8 | 1.59 | 1.43 | 1.58 | -0.43 | -0.16 | -0.08 | 2.60 | 2.70 | 2.58 | -0.16 | 0.10 | -0.03 | 1.513 | 0.868 | 86.24 | 14.6 |
| 9.9 | 1.44 | 1.34 | 1.56 | -0.40 | -0.12 | -0.06 | 2.77 | 2.83 | 2.68 | -0.26 | 0.09 | 0.02 | 1.510 | 0.913 | 91.61 | 15.5 |
| 10.0 | 1.40 | 1.22 | 1.56 | -0.33 | -0.15 | -0.12 | 2.78 | 2.89 | 2.85 | -0.33 | 0.07 | 0.00 | 1.510 | 0.940 | 95.32 | 16.1 |
| 10.1 | 1.35 | 1.12 | 1.40 | -0.25 | -0.15 | -0.11 | 2.91 | 2.89 | 3.00 | -0.37 | 0.01 | -0.05 | 1.499 | 0.978 | 100.12 | 16.8 |
| 10.2 | 1.22 | 1.09 | 1.28 | -0.16 | -0.10 | -0.10 | 2.93 | 2.86 | 2.98 | -0.41 | -0.05 | -0.04 | 1.476 | 0.991 | 102.41 | 17.0 |
| 10.3 | 1.21 | 1.15 | 1.29 | -0.05 | -0.04 | -0.16 | 2.90 | 2.90 | 3.01 | -0.37 | -0.03 | -0.08 | 1.482 | 0.991 | 103.42 | 17.0 |
| 10.4 | 1.27 | 1.11 | 1.24 | -0.01 | -0.09 | -0.12 | 3.00 | 3.13 | 3.16 | -0.31 | -0.03 | -0.19 | 1.505 | 1.028 | 108.41 | 17.9 |
| 10.5 | 1.15 | 0.85 | 1.06 | -0.02 | -0.02 | -0.02 | 3.18 | 3.24 | 3.24 | -0.27 | -0.12 | -0.22 | 1.483 | 1.086 | 115.53 | 19.2 |
| 10.6 | 1.00 | 0.64 | 0.93 | -0.02 | 0.05 | 0.06 | 3.20 | 3.16 | 3.21 | -0.29 | -0.07 | -0.18 | 1.442 | 1.106 | 118.79 | 19.7 |
| 10.7 | 0.93 | 0.61 | 0.86 | 0.00 | 0.02 | 0.09 | 3.28 | 3.05 | 3.21 | -0.33 | -0.05 | -0.14 | 1.428 | 1.113 | 120.68 | 19.9 |
| 10.8 | 0.69 | 0.56 | 0.79 | 0.13 | 0.04 | 0.11 | 3.33 | 3.10 | 3.24 | -0.35 | -0.08 | -0.09 | 1.411 | 1.143 | 125.11 | 20.7 |
| 10.9 | 0.52 | 0.46 | 0.66 | 0.20 | 0.07 | 0.11 | 3.24 | 3.10 | 3.32 | -0.25 | -0.06 | -0.02 | 1.381 | 1.165 | 128.74 | 21.4 |
| 11.0 | 0.41 | 0.31 | 0.45 | 0.23 | 0.09 | 0.01 | 3.15 | 3.13 | 3.29 | -0.19 | -0.05 | 0.02 | 1.342 | 1.189 | 132.51 | 22.2 |
| 11.1 | 0.34 | 0.13 | 0.34 | 0.23 | 0.06 | -0.05 | 3.05 | 3.01 | 3.16 | -0.08 | -0.02 | -0.07 | 1.294 | 1.187 | 133.55 | 22.5 |
| 11.2 | 0.29 | 0.04 | 0.31 | 0.16 | 0.05 | 0.01 | 2.96 | 2.85 | 3.12 | -0.03 | -0.09 | -0.17 | 1.264 | 1.178 | 133.75 | 22.4 |
| 11.3 | 0.30 | 0.07 | 0.19 | 0.13 | 0.14 | 0.14 | 2.88 | 2.68 | 3.12 | -0.05 | -0.10 | -0.16 | 1.243 | 1.165 | 133.41 | 22.2 |
| 11.4 | 0.30 | 0.17 | 0.06 | 0.15 | 0.15 | 0.18 | 2.91 | 2.70 | 3.03 | -0.02 | -0.03 | -0.05 | 1.237 | 1.164 | 134.50 | 22.2 |
| 11.5 | 0.20 | 0.09 | -0.02 | 0.09 | 0.14 | 0.15 | 2.93 | 2.77 | 2.94 | 0.02 | -0.04 | 0.01 | 1.219 | 1.181 | 137.67 | 22.9 |
| 11.6 | 0.10 | -0.04 | -0.07 | 0.05 | 0.17 | 0.07 | 2.89 | 2.73 | 2.85 | 0.00 | -0.04 | 0.04 | 1.188 | 1.189 | 139.81 | 23.4 |
| 11.7 | 0.00 | -0.13 | -0.16 | 0.05 | 0.21 | 0.05 | 2.82 | 2.64 | 2.77 | -0.03 | -0.02 | -0.04 | 1.150 | 1.192 | 141.35 | 23.9 |
| 11.8 | -0.08 | -0.18 | -0.19 | 0.05 | 0.22 | 0.11 | 2.74 | 2.56 | 2.62 | -0.05 | 0.02 | -0.03 | 1.117 | 1.183 | 141.46 | 24.1 |
| 11.9 | -0.13 | -0.25 | -0.17 | 0.10 | 0.24 | 0.13 | 2.62 | 2.44 | 2.52 | -0.06 | 0.05 | 0.00 | 1.084 | 1.165 | 140.56 | 24.1 |
| 12.0 | -0.12 | -0.24 | -0.13 | 0.13 | 0.24 | 0.14 | 2.57 | 2.35 | 2.49 | 0.00 | 0.12 | 0.05 | 1.074 | 1.148 | 139.65 | 23.8 |
| 12.1 | -0.21 | -0.26 | -0.18 | 0.09 | 0.19 | 0.12 | 2.53 | 2.27 | 2.50 | 0.05 | 0.17 | 0.08 | 1.055 | 1.154 | 141.49 | 24.3 |
| 12.5 | -0.21 | -0.32 | -0.34 | -0.07 | 0.06 | -0.03 | 2.18 | 1.96 | 2.06 | 0.01 | 0.14 | 0.02 | 0.948 | 1.089 | 138.00 | 24.0 |
| 13.0 | -0.09 | -0.15 | -0.24 | -0.01 | 0.05 | -0.01 | 1.86 | 1.56 | 1.74 | -0.04 | 0.17 | 0.06 | 0.887 | 0.971 | 127.95 | 21.4 |
| 13.5 | 0.00 | 0.11 | -0.01 | 0.02 | 0.06 | 0.00 | 1.69 | 1.54 | 1.61 | -0.03 | 0.20 | 0.00 | 0.908 | 0.889 | 121.64 | 18.1 |
| 14.0 | 0.14 | 0.21 | 0.03 | 0.09 | -0.01 | 0.02 | 1.59 | 1.48 | 1.51 | 0.06 | 0.18 | 0.05 | 0.911 | 0.838 | 118.93 | 16.4 |
| 14.5 | 0.02 | 0.16 | 0.06 | 0.01 | -0.10 | 0.03 | 1.67 | 1.58 | 1.54 | 0.06 | 0.13 | 0.06 | 0.916 | 0.871 | 127.97 | 17.2 |
| 15.0 | -0.05 | 0.16 | 0.08 | -0.05 | -0.14 | 0.00 | 1.61 | 1.55 | 1.54 | 0.06 | 0.04 | 0.04 | 0.903 | 0.867 | 131.82 | 17.4 |
| 15.5 | -0.06 | 0.14 | 0.13 | -0.06 | -0.12 | -0.09 | 1.45 | 1.54 | 1.48 | -0.01 | 0.00 | 0.06 | 0.883 | 0.843 | 132.48 | 17.2 |
| 16.0 | -0.14 | -0.09 | -0.06 | -0.01 | -0.07 | -0.04 | 1.46 | 1.56 | 1.55 | -0.05 | -0.02 | -0.01 | 0.846 | 0.901 | 146.05 | 19.9 |
| 16.5 | -0.30 | -0.31 | -0.27 | 0.02 | 0.01 | -0.03 | 1.32 | 1.38 | 1.41 | -0.05 | -0.03 | -0.05 | 0.745 | 0.920 | 153.81 | 23.5 |
| 17.0 | -0.35 | -0.39 | -0.41 | 0.06 | -0.04 | 0.00 | 1.03 | 1.07 | 1.03 | 0.02 | -0.03 | -0.03 | 0.603 | 0.866 | 149.16 | 27.4 |
| 17.5 | -0.30 | -0.30 | -0.24 | 0.02 | 0.01 | 0.01 | 0.76 | 0.73 | 0.75 | 0.01 | -0.02 | 0.01 | 0.506 | 0.734 | 130.24 | 27.9 |
| 18.0 | -0.11 | -0.16 | -0.14 | 0.00 | 0.03 | 0.00 | 0.74 | 0.77 | 0.77 | 0.01 | -0.05 | -0.02 | 0.563 | 0.675 | 123.22 | 22.3 |
| 18.5 | -0.05 | -0.04 | -0.02 | 0.00 | 0.01 | 0.00 | 0.56 | 0.57 | 0.57 | 0.02 | 0.00 | -0.02 | 0.515 | 0.550 | 103.11 | 20.7 |
| 19.0 | 0.09 | 0.07 | 0.07 | -0.01 | 0.00 | 0.01 | 0.58 | 0.60 | 0.60 | 0.02 | -0.02 | -0.01 | 0.583 | 0.509 | 98.07 | 15.7 |
| 19.5 | 0.11 | 0.11 | 0.12 | -0.01 | 0.02 | 0.01 | 0.55 | 0.55 | 0.55 | 0.00 | -0.01 | 0.00 | 0.581 | 0.472 | 93.36 | 14.6 |
| 20.0 | 0.13 | 0.13 | 0.13 | -0.01 | 0.01 | -0.01 | 0.52 | 0.52 | 0.53 | 0.00 | 0.00 | 0.00 | 0.578 | 0.454 | 92.01 | 14.3 |
| 20.5 | 0.18 | 0.16 | 0.15 | 0.00 | 0.02 | 0.01 | 0.48 | 0.48 | 0.50 | 0.01 | 0.00 | 0.01 | 0.581 | 0.418 | 86.89 | 13.1 |
| 21.0 | 0.20 | 0.17 | 0.17 | -0.01 | 0.01 | -0.01 | 0.44 | 0.42 | 0.43 | -0.01 | 0.01 | 0.00 | 0.570 | 0.377 | 80.21 | 12.6 |
| 21.5 | 0.24 | 0.23 | 0.22 | 0.00 | -0.01 | -0.01 | 0.42 | 0.40 | 0.39 | 0.00 | 0.00 | 0.00 | 0.588 | 0.342 | 74.52 | 10.9 |
| 22.0 | 0.28 | 0.29 | 0.27 | -0.01 | 0.00 | 0.00 | 0.37 | 0.35 | 0.35 | 0.00 | 0.00 | -0.01 | 0.606 | 0.296 | 65.93 | 9.1 |
| 22.5 | 0.30 | 0.33 | 0.30 | 0.01 | -0.01 | 0.00 | 0.34 | 0.34 | 0.34 | 0.00 | 0.01 | 0.00 | 0.621 | 0.272 | 61.96 | 8.1 |
| 23.0 | 0.35 | 0.34 | 0.34 | 0.00 | 0.00 | 0.01 | 0.34 | 0.32 | 0.34 | 0.01 | 0.01 | 0.00 | 0.642 | 0.258 | 60.17 | 7.1 |
| 23.5 | 0.36 | 0.37 | 0.36 | 0.00 | 0.00 | 0.00 | 0.31 | 0.30 | 0.30 | 0.01 | 0.00 | 0.00 | 0.648 | 0.235 | 55.99 | 6.5 |
| 24.0 | 0.40 | 0.40 | 0.40 | -0.01 | 0.00 | 0.00 | 0.32 | 0.30 | 0.29 | 0.00 | 0.01 | 0.01 | 0.671 | 0.228 | 55.40 | 5.6 |
| 24.5 | 0.41 | 0.42 | 0.41 | 0.00 | 0.00 | -0.01 | 0.30 | 0.29 | 0.29 | 0.00 | 0.01 | 0.00 | 0.679 | 0.215 | 53.44 | 5.2 |

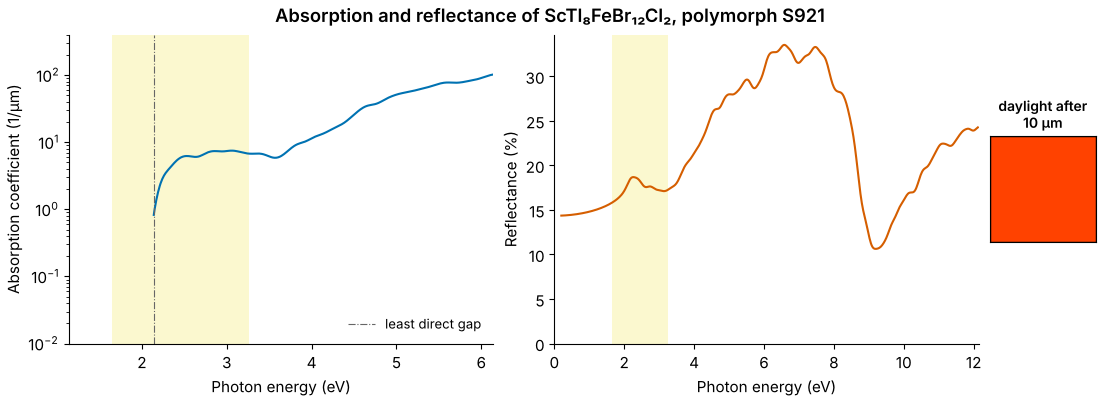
The absorption coefficient of the mean permittivity (left), and the reflectance face on as a mean over polarisations, smoothed by 0.05 eV (middle), moved up by 0.47 eV to HSE06's gap. Yellow marks the visible range. The square is the colour of daylight after 10 µm of the crystal, with no loss to reflection.

Daylight that has passed 10 µm of the crystal has the CIELAB coordinates L* 62, a* 76, b* 106, which is orange. With no shift it has L* 0, a* 0, b* 0, which is black. Daylight and the eye are the CIE's standards, D65 and the observer of 1931.

These are the most prominent peaks of the mean ε₂ between bands below 12 eV, after smoothing by 0.1 eV. The shares are those of the transitions within 0.25 eV of each, by the shells on which they start and end.

| Energy (eV) | ε₂ | Largest shares |
| --- | --- | --- |
| 2.86 | 1.19 | Br p → Fe d 66%, Tl s → Fe d 11% and Br p → Br p 11% |
| 6.14 | 7.67 | Br p → Tl p 39%, Br p → Sc d 15% and Br p → Br p 12% |
| 10.84 | 3.21 | Br p → Br d 22%, Br p → Br p 14% and Br p → Tl p 12% |

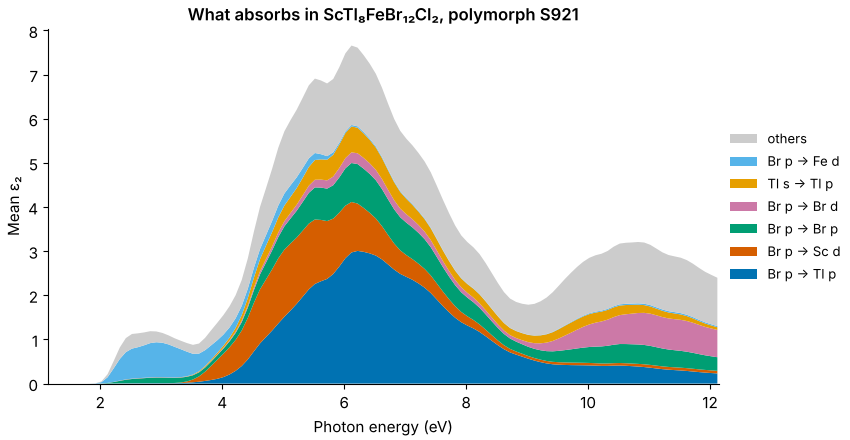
The mean ε₂, moved up by 0.47 eV to HSE06's gap, smoothed by 0.1 eV and split by the shells on which its transitions start and end. The shares are those at the coarser mesh's points, by the states' weights in the atoms' spheres.

#### Energy loss and films

A fast electron loses energy in proportion to −Im(1/ε), which peaks at a plasmon, where ε₁ passes through zero. A peak at which ε₁ stays far from zero comes from transitions between bands, and the main plasmon can lie above the range shown. Local fields, which are left out, move such peaks, and transitions above 30 eV count here only by their static part.

A free-standing film of thickness d passes the share |(1 − r²) e^(iδ) / (1 − r² e^(2iδ))|² of the light, with r = (√ε − 1)/(√ε + 1) and δ = 2π √ε d/λ. The table gives it in %, for the mean permittivity.

| Wavelength (nm) | 50 nm | 200 nm | 1000 nm |
| --- | --- | --- | --- |
| 193 | 0.3 | 0.0 | 0.0 |
| 248 | 4.5 | 0.0 | 0.0 |
| 355 | 46.1 | 20.0 | 0.1 |
| 405 | 40.2 | 14.6 | 0.0 |
| 486 | 39.5 | 21.9 | 0.1 |
| 589 | 49.9 | 56.7 | 50.9 |
| 656 | 56.1 | 52.0 | 70.5 |
| 1064 | 75.8 | 85.5 | 70.1 |
| 1550 | 86.6 | 56.9 | 91.5 |
| 2500 | 94.3 | 61.0 | 75.9 |

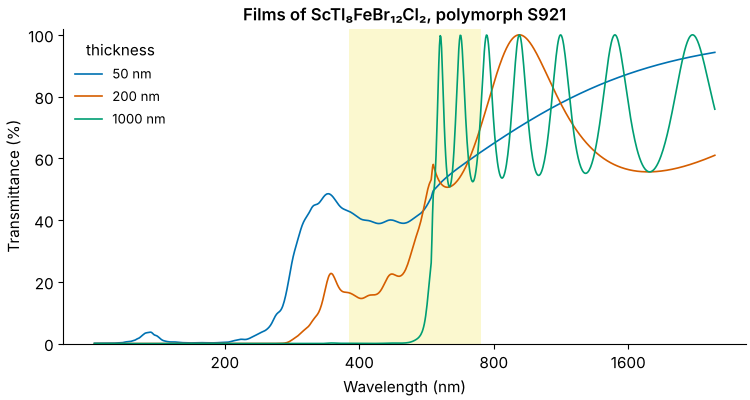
The transmittance of free-standing films of fine grains, with their interference fringes, moved up by 0.47 eV to HSE06's gap. Yellow marks the visible range.

#### Refractive index

Under the gap the principal indices are the roots of the tensor's eigenvalues, and the birefringence is the greatest less the least. The lattice's part, which lowers the index in the infrared, is left out.

| Wavelength (nm) | Least | Middle | Greatest | Mean | Birefringence |
| --- | --- | --- | --- | --- | --- |
| 656 | 2.313 | 2.391 | 2.410 | 2.371 | 0.097 |
| 1064 | 2.214 | 2.280 | 2.296 | 2.263 | 0.082 |
| 1550 | 2.191 | 2.255 | 2.270 | 2.239 | 0.079 |
| 2500 | 2.180 | 2.243 | 2.257 | 2.227 | 0.078 |
| 5000 | 2.175 | 2.237 | 2.252 | 2.221 | 0.077 |

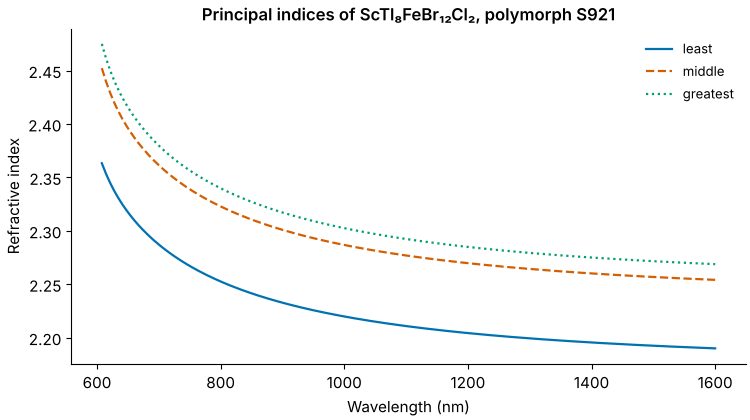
The three principal refractive indices where the crystal doesn't absorb by direct transitions, moved up by 0.47 eV to HSE06's gap. The lattice's part is left out.

Up to 1.60 eV the mean permittivity fits Sellmeier's form n² = 3.4912 + 1.4360 λ²/(λ² − 0.13597), with λ in µm, and misses by 4.1e-04 as a root mean square. From it come the group index, n − λ dn/dλ, and the dispersion of the group velocity, λ³/(2πc²) d²n/dλ². The lattice's part, which turns the dispersion negative in the infrared, is left out.

| Wavelength (nm) | Index | Group index | Dispersion (fs²/mm) |
| --- | --- | --- | --- |
| 1064 | 2.263 | 2.362 | 650 |
| 1550 | 2.239 | 2.280 | 361 |
| 2500 | 2.227 | 2.242 | 200 |

#### As a solar absorber

A film of thickness d with a mirror behind it absorbs the share 1 − exp(−2αd) of each energy in the standard spectrum AM1.5G (ASTM G173, 1000 W/m²), which gives its short-circuit current J. Its dark current is taken as the emission of a perfect absorber with its gap of 2.1278 eV, without spin–orbit coupling, at 300 K: J₀ = 2πq (kT)³ (x² + 2x + 2) exp(−x)/(h³c²) = 3.41e-30 mA/cm², with q the electron's charge and x the gap over kT. So a weak edge lowers the current, and isn't allowed to raise the open-circuit voltage, V = kT ln(J/J₀ + 1)/q. The efficiency is the greatest power on the diode's curve, J × V × the fill factor, over the sunlight's. All the sunlight above the gap would give 11.9 mA/cm² and 20.1%, which is Shockley and Queisser's limit. Defects, reflection and transport are left out.

| Thickness (nm) | J (mA/cm²) | Share of the light above the gap (%) | V (V) | Fill factor | Efficiency (%) |
| --- | --- | --- | --- | --- | --- |
| 50 | 4.70 | 39 | 1.794 | 0.925 | 7.8 |
| 100 | 7.33 | 61 | 1.806 | 0.926 | 12.2 |
| 200 | 9.75 | 82 | 1.813 | 0.926 | 16.4 |
| 500 | 11.29 | 95 | 1.817 | 0.926 | 19.0 |
| 1000 | 11.61 | 97 | 1.817 | 0.926 | 19.5 |
| 2000 | 11.70 | 98 | 1.818 | 0.926 | 19.7 |
| 5000 | 11.71 | 98 | 1.818 | 0.926 | 19.7 |

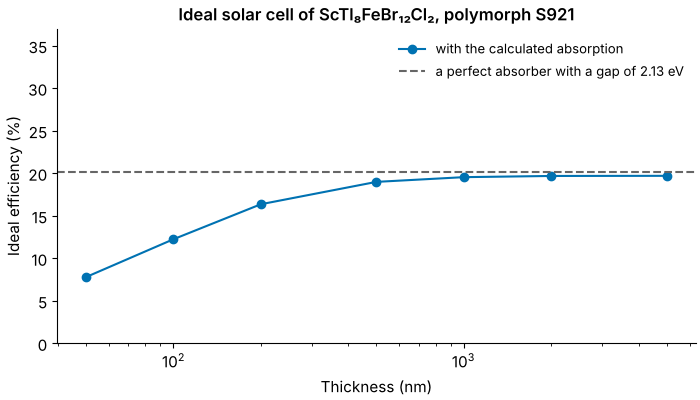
An ideal solar cell's efficiency against the film's thickness, with two passes of the light and a perfect absorber's dark current.

#### Error bars

Each value was found again from the coarser mesh's spectrum, and with the gap raised by its own error bar. Its error bar is the root of the sum of the two changes' squares. That covers the sampling of the Brillouin zone alone. The last column has each value with r²SCAN+rVV10+U's own gap, and so shows how much it hangs on the functional. Neither covers excitons, local fields or the lattice's motion.

|  | Finer mesh | Coarser mesh | Gap raised by its error bar | ± | With no shift |
| --- | --- | --- | --- | --- | --- |
| Mean electronic permittivity after the shift | 4.927 | 4.954 | 4.856 | 0.076 | 5.259 |
| Least principal permittivity | 4.722 | 4.732 | 4.656 | 0.066 | 5.029 |
| Greatest principal permittivity | 5.061 | 5.100 | 4.987 | 0.084 | 5.410 |
| Mean index at 1064 nm | 2.2632 | 2.2707 | 2.2436 | 0.0209 | 2.3611 |
| Birefringence at 1064 nm without local fields | 0.0819 | 0.0895 | 0.0800 | 0.0079 | 0.0923 |
| Energy at which absorption first reaches 1 per µm (eV) | 2.150 | 2.140 | 2.260 | 0.111 | 1.696 |
| Absorption 0.5 eV above the least direct gap (1/µm) | 6.04 | 6.04 | 6.32 | 0.28 | 4.91 |
| Absorption 1 eV above the least direct gap (1/µm) | 7.25 | 6.89 | 7.53 | 0.45 | 6.09 |
| Ideal solar efficiency of a 500 nm film (%) | 18.99 | 19.28 | 16.76 | 2.25 | 27.84 |
| Ideal solar efficiency of a 2 µm film (%) | 19.68 | 19.70 | 17.37 | 2.32 | 29.19 |
| Solar limit of a perfect absorber with the same gap (%) | 20.11 | 20.11 | 17.73 | 2.37 | 29.77 |
| Reflectance at 589 nm (%) | 17.98 | 18.33 | 16.94 | 1.11 | 17.99 |

The error bar of HSE06's gaps is the 0.1128 eV between its two meshes, and covers the mesh alone.

#### Limits

The shift rests on HSE06. Another hybrid can give another gap, which the error bars don't cover.

Local fields differ between the axes, so they can change the birefringence by far more than its error bar here. A self-consistent response to a field includes them, and this spectrum doesn't.

Gaussians at a few k-points give the absorption just above the edge as separate bumps, and what they spill under the least direct gap is cut from ε₂ but kept in ε₁. So the onset and any thin film's efficiency are rough.

Transitions within an open shell (d–d or f–f), which are weak but can set a crystal's colour, aren't described by independent electrons. Nor are the multiplets and the pull of a hole left in such a shell, so an edge that starts on one is rough.

```

mean index at 1064 nm: 2.282, not 2.263 (0.8% more)
local fields are still left out, and the other values, tables and pictures keep the first bands
wall time: 1503 s on 16 CPU cores (AMD EPYC)
```

Further known sources of error: the limited number of empty bands.

## Carrier masses of ScTl8FeBr12Cl2 (S921)

The bands are VASP's, in r²SCAN, with a Hubbard U where the polymorph has one.

The values are those of state S921, which stands for the polymorph.

### The bands

The cell, in Å, is the one relaxed in r²SCAN+rVV10, with 24 atoms. Tensors below are in its Cartesian frame, directions in square brackets are the nearest short multiples of its vectors, within 8°, and k-points are fractions of its reciprocal vectors.

```
    8.8300    -0.0237    -0.0555
   -0.6441     9.0650    -0.0223
   -1.0278    -0.9449     9.2074
```

The density was found in r²SCAN+U without spin–orbit coupling, in VASP, with plane waves to 500 eV on a 3×3×3 mesh. rVV10, which serves the forces, is left out. U − J is 2.5 eV on Fe d, as fixed by matching HSE06's moment in this compound. The moments were started parallel, which needn't be the lowest order, and the cell ended with 5.0 μB. That state is kept at every temperature. That parts the two spins' edges by 1 meV for holes and over 1.2 eV for electrons. Once heat disorders the moments both spins would count alike, which can double a band's effective density of states and add up to (k/e) ln 2 to the size of its Seebeck coefficient.

VASP printed these iterations, with the energy, its change and the residuals:

```
       N       E                     dE             d eps       ncg     rms          rms(c)
DAV:   1     0.396857712332E+04    0.39686E+04   -0.10678E+05  9250   0.177E+03
DAV:   2     0.207362417755E+03   -0.37612E+04   -0.36239E+04 11920   0.792E+02
DAV:   3    -0.591739109068E+03   -0.79910E+03   -0.74544E+03 16070   0.451E+02
DAV:   4    -0.720513830915E+03   -0.12877E+03   -0.12610E+03 16790   0.176E+02
DAV:   5    -0.727628980078E+03   -0.71151E+01   -0.70470E+01 16510   0.513E+01
DAV:   6    -0.728076396298E+03   -0.44742E+00   -0.44450E+00 16320   0.954E+00    0.215E+01
DAV:   7    -0.654148566288E+03    0.73928E+02   -0.62906E+01 13120   0.833E+01    0.114E+01
DAV:   8    -0.652255186092E+03    0.18934E+01   -0.85995E+00 16620   0.405E+01    0.840E+00
DAV:   9    -0.651776490051E+03    0.47870E+00   -0.27097E+00 14170   0.635E+00    0.639E+00
DAV:  10    -0.651716267107E+03    0.60223E-01   -0.12695E+00 13270   0.125E+01    0.318E+00
DAV:  11    -0.651806391701E+03   -0.90125E-01   -0.51197E-01 15880   0.666E+00    0.160E+00
DAV:  12    -0.651782186856E+03    0.24205E-01   -0.13276E-01 14400   0.272E+00    0.853E-01
DAV:  13    -0.651789007151E+03   -0.68203E-02   -0.26749E-02 15050   0.119E+00    0.509E-01
DAV:  14    -0.651791291271E+03   -0.22841E-02   -0.52555E-03 14880   0.497E-01    0.263E-01
DAV:  15    -0.651793079099E+03   -0.17878E-02   -0.57470E-03 13530   0.464E-01    0.126E-01
DAV:  16    -0.651793226913E+03   -0.14781E-03   -0.88166E-04 12380   0.191E-01    0.770E-02
DAV:  17    -0.651793241446E+03   -0.14533E-04   -0.76636E-05  7010   0.126E-01    0.583E-02
DAV:  18    -0.651793317724E+03   -0.76278E-04   -0.26606E-04  8760   0.140E-01    0.215E-02
DAV:  19    -0.651793341329E+03   -0.23604E-04   -0.61429E-05  6290   0.819E-02    0.114E-02
DAV:  20    -0.651793342686E+03   -0.13575E-05   -0.23750E-05  5820   0.646E-02
   1 F= -.65179334E+03 E0= -.65179334E+03  d E =-.312408E-29  mag=     5.0000
```

Transport needs the bands' slopes within a few kT of each edge, which a uniform mesh smooths over where a valley is narrow. So the levels were found on a 6×6×6 mesh. No band bends sharply enough near an edge to need a finer spacing there. The mesh has 112 distinct k-points. 37 valence and 5 conduction levels come within 1.2 eV of the edges, and BoltzTraP2 fitted each by a Fourier series that reaches 102 Å in real space. The density, the levels and the fit took 3494 s on 60 CPUs (AMD EPYC).

These are the levels in eV that VASP returned at those k-points, beginning with the nearest to either edge. V1 is the highest valence level and C1 the lowest conduction level.

| k | V3 | V2 | V1 | C1 | C2 | C3 |
| --- | --- | --- | --- | --- | --- | --- |
| (0.5, 0.5, 0) | 0.1446 | 0.3591 | 0.3610 | 2.1012 | 2.1190 | 2.1470 |
| (0, 0, 0.5) | 0.1202 | 0.1924 | 0.2248 | 2.0323 | 2.0703 | 2.0911 |
| (0.5, 0, 0.5) | 0.1125 | 0.3130 | 0.3597 | 2.0443 | 2.0992 | 2.1227 |
| (0, 0, 0) | 0.1533 | 0.2321 | 0.2379 | 2.0338 | 2.0862 | 2.0993 |
| (0.167, 0, 0.5) | 0.0742 | 0.2338 | 0.2510 | 2.0359 | 2.0778 | 2.1010 |
| (0, 0, 0.333) | 0.1280 | 0.2100 | 0.2127 | 2.0373 | 2.0740 | 2.0939 |
| (0, 0, 0.167) | 0.1309 | 0.2125 | 0.2461 | 2.0385 | 2.0799 | 2.0997 |
| (0, 0.167, 0.5) | 0.1629 | 0.2301 | 0.2484 | 2.0397 | 2.0891 | 2.0946 |
| (0.167, 0, −0.333) | 0.1102 | 0.2441 | 0.2563 | 2.0399 | 2.0829 | 2.1023 |
| (0.5, 0.5, 0.167) | 0.1828 | 0.3438 | 0.3525 | 2.1000 | 2.1189 | 2.1529 |
| (0.167, −0.167, 0.5) | 0.1341 | 0.2433 | 0.2506 | 2.0409 | 2.0984 | 2.1019 |
| (0.333, 0, 0.5) | 0.0987 | 0.2870 | 0.3211 | 2.0427 | 2.0918 | 2.1166 |
| (0.333, 0.5, 0) | 0.1596 | 0.3484 | 0.3490 | 2.0937 | 2.1144 | 2.1359 |
| (0, 0.5, 0.5) | 0.2456 | 0.3439 | 0.3488 | 2.0510 | 2.1093 | 2.1144 |
| (0, 0.167, −0.333) | 0.1718 | 0.2227 | 0.2320 | 2.0448 | 2.0865 | 2.1030 |
| (0.167, 0.5, 0.5) | 0.2444 | 0.3473 | 0.3480 | 2.0582 | 2.1160 | 2.1263 |
| (0.167, 0, 0.333) | 0.1160 | 0.2212 | 0.2385 | 2.0456 | 2.0819 | 2.0989 |
| (0, 0.167, 0) | 0.1560 | 0.2516 | 0.2742 | 2.0465 | 2.0907 | 2.1036 |
| (0.167, 0.167, 0.5) | 0.1440 | 0.2471 | 0.2679 | 2.0476 | 2.0886 | 2.1085 |
| (0.167, 0, 0) | 0.1576 | 0.2311 | 0.2453 | 2.0479 | 2.0867 | 2.1023 |
| (0, 0.167, 0.333) | 0.1424 | 0.2566 | 0.2645 | 2.0480 | 2.0854 | 2.0976 |
| (0.167, −0.167, −0.333) | 0.1296 | 0.2515 | 0.2766 | 2.0480 | 2.0941 | 2.1055 |
| (0.333, 0.5, 0.333) | 0.2464 | 0.3192 | 0.3451 | 2.0817 | 2.1202 | 2.1472 |
| (0.333, −0.167, 0.5) | 0.1435 | 0.2724 | 0.2994 | 2.0482 | 2.1100 | 2.1208 |
| (0.333, 0, −0.333) | 0.1219 | 0.2888 | 0.3000 | 2.0484 | 2.0965 | 2.1166 |
| (0, 0.333, 0.5) | 0.2286 | 0.3049 | 0.3118 | 2.0486 | 2.0994 | 2.1123 |
| (0.167, −0.167, 0.333) | 0.1687 | 0.2166 | 0.2286 | 2.0490 | 2.0928 | 2.1099 |
| (0.333, 0.5, 0.167) | 0.2095 | 0.3311 | 0.3442 | 2.0946 | 2.1181 | 2.1378 |
| (0.333, 0.5, −0.167) | 0.1748 | 0.3417 | 0.3441 | 2.0929 | 2.1140 | 2.1435 |
| (0.167, 0, −0.167) | 0.1706 | 0.2182 | 0.2577 | 2.0492 | 2.0879 | 2.0991 |
| (0.333, 0.5, 0.5) | 0.2488 | 0.3243 | 0.3436 | 2.0692 | 2.1218 | 2.1504 |
| (0, 0.167, −0.167) | 0.1741 | 0.2247 | 0.2504 | 2.0499 | 2.0866 | 2.1080 |
| (0, 0.167, 0.167) | 0.1398 | 0.2629 | 0.2882 | 2.0505 | 2.0850 | 2.1029 |
| (0.167, 0, 0.167) | 0.0955 | 0.2276 | 0.2631 | 2.0505 | 2.0811 | 2.1053 |
| (0.167, 0.167, −0.333) | 0.1855 | 0.2484 | 0.2576 | 2.0514 | 2.0968 | 2.1083 |
| (0.167, −0.167, 0) | 0.1640 | 0.2469 | 0.2655 | 2.0525 | 2.0945 | 2.1072 |
| (0.5, 0.167, 0.5) | 0.1515 | 0.3009 | 0.3364 | 2.0526 | 2.1103 | 2.1313 |
| (0.333, 0.5, −0.333) | 0.2242 | 0.3183 | 0.3405 | 2.0814 | 2.1188 | 2.1493 |
| (0.167, −0.333, 0.5) | 0.2167 | 0.3061 | 0.3064 | 2.0529 | 2.1107 | 2.1186 |
| (0.333, 0.167, 0.5) | 0.1349 | 0.2843 | 0.3136 | 2.0542 | 2.0980 | 2.1249 |
| (0.167, −0.167, −0.167) | 0.1293 | 0.2585 | 0.2876 | 2.0545 | 2.0941 | 2.1045 |
| (0.5, 0, 0.333) | 0.1198 | 0.3174 | 0.3255 | 2.0556 | 2.1032 | 2.1213 |
| (0.5, 0.5, 0.333) | 0.2421 | 0.3122 | 0.3375 | 2.0856 | 2.1220 | 2.1598 |
| (0.167, −0.167, 0.167) | 0.1705 | 0.2229 | 0.2423 | 2.0558 | 2.0880 | 2.1153 |
| (0.167, 0.5, 0.333) | 0.2377 | 0.3230 | 0.3371 | 2.0701 | 2.1130 | 2.1248 |
| (0.167, 0.333, 0.5) | 0.2234 | 0.3013 | 0.3155 | 2.0566 | 2.1034 | 2.1256 |
| (0.333, 0, 0.333) | 0.1053 | 0.2919 | 0.2991 | 2.0566 | 2.0968 | 2.1126 |
| (0, 0.333, −0.333) | 0.2047 | 0.2812 | 0.2934 | 2.0567 | 2.0986 | 2.1169 |
| (0.167, 0.5, −0.333) | 0.2203 | 0.3260 | 0.3357 | 2.0698 | 2.1151 | 2.1252 |
| (0.333, −0.333, 0) | 0.1637 | 0.3247 | 0.3354 | 2.0880 | 2.1146 | 2.1266 |
| (0.333, −0.167, −0.333) | 0.0793 | 0.2773 | 0.2968 | 2.0579 | 2.1081 | 2.1201 |
| (0.167, 0.167, 0.333) | 0.1062 | 0.2650 | 0.2819 | 2.0592 | 2.0892 | 2.1041 |
| (0.333, −0.167, 0.333) | 0.1638 | 0.2630 | 0.2642 | 2.0592 | 2.1140 | 2.1189 |
| (0.333, 0.167, −0.333) | 0.1900 | 0.2685 | 0.2781 | 2.0600 | 2.1054 | 2.1240 |
| (0.167, 0.167, −0.167) | 0.1993 | 0.2337 | 0.2672 | 2.0606 | 2.0986 | 2.1066 |
| (0.5, 0.333, 0) | 0.1225 | 0.3138 | 0.3324 | 2.0982 | 2.1186 | 2.1399 |
| (0, 0.333, 0.333) | 0.2000 | 0.3205 | 0.3230 | 2.0610 | 2.1009 | 2.1066 |
| (0.333, 0.333, 0.167) | 0.1243 | 0.3050 | 0.3322 | 2.0939 | 2.1097 | 2.1321 |
| (0.333, 0.167, 0.167) | 0.0581 | 0.2944 | 0.3317 | 2.0828 | 2.1019 | 2.1177 |
| (0.167, −0.333, 0.333) | 0.2071 | 0.2819 | 0.2983 | 2.0622 | 2.1071 | 2.1230 |
| (0.333, −0.333, 0.5) | 0.2043 | 0.2849 | 0.2866 | 2.0622 | 2.1227 | 2.1388 |
| (0.167, 0.167, 0) | 0.1275 | 0.2654 | 0.2993 | 2.0623 | 2.0899 | 2.1099 |
| (0.5, 0.167, −0.333) | 0.1759 | 0.2834 | 0.2843 | 2.0623 | 2.1162 | 2.1290 |
| (0.5, 0.5, 0.5) | 0.2667 | 0.3017 | 0.3304 | 2.0725 | 2.1245 | 2.1613 |
| (0, 0.5, 0.333) | 0.2282 | 0.3253 | 0.3291 | 2.0632 | 2.1071 | 2.1150 |
| (0.167, −0.333, −0.333) | 0.1889 | 0.3137 | 0.3268 | 2.0639 | 2.1079 | 2.1161 |
| (0.167, 0.333, −0.333) | 0.2230 | 0.2856 | 0.2963 | 2.0643 | 2.1118 | 2.1218 |
| (0.333, 0, −0.167) | 0.1628 | 0.2568 | 0.2906 | 2.0645 | 2.1020 | 2.1080 |
| (0.333, 0.333, 0.5) | 0.2162 | 0.3121 | 0.3205 | 2.0651 | 2.1123 | 2.1440 |
| (0.167, 0.167, 0.167) | 0.0911 | 0.2709 | 0.3117 | 2.0653 | 2.0870 | 2.1079 |
| (0.333, 0.333, 0.333) | 0.1742 | 0.3093 | 0.3273 | 2.0809 | 2.1073 | 2.1406 |
| (0.5, 0.333, 0.5) | 0.2151 | 0.3013 | 0.3014 | 2.0660 | 2.1220 | 2.1519 |
| (0, 0.333, 0) | 0.1648 | 0.2938 | 0.2983 | 2.0662 | 2.0971 | 2.1070 |
| (0.167, −0.333, −0.167) | 0.1642 | 0.3234 | 0.3269 | 2.0711 | 2.1033 | 2.1136 |
| (0, 0.333, −0.167) | 0.1990 | 0.2701 | 0.2841 | 2.0669 | 2.0980 | 2.1142 |
| (0.5, 0.167, 0.333) | 0.1020 | 0.3183 | 0.3223 | 2.0669 | 2.1098 | 2.1294 |
| (0.333, −0.333, −0.167) | 0.1370 | 0.3101 | 0.3253 | 2.0877 | 2.1085 | 2.1333 |
| (0.5, 0.167, 0.167) | 0.0771 | 0.2951 | 0.3252 | 2.0847 | 2.1103 | 2.1254 |
| (0.333, 0.333, 0) | 0.1085 | 0.3012 | 0.3251 | 2.0924 | 2.1117 | 2.1317 |
| (0.333, −0.333, 0.167) | 0.2123 | 0.3083 | 0.3246 | 2.0865 | 2.1253 | 2.1270 |
| (0, 0.333, 0.167) | 0.1744 | 0.3139 | 0.3156 | 2.0688 | 2.0948 | 2.1084 |
| (0.167, 0.333, 0.333) | 0.1908 | 0.3135 | 0.3212 | 2.0698 | 2.1007 | 2.1200 |
| (0.167, −0.333, 0) | 0.1730 | 0.3169 | 0.3195 | 2.0700 | 2.1042 | 2.1116 |
| (0.333, 0.167, 0.333) | 0.0976 | 0.3080 | 0.3175 | 2.0701 | 2.0989 | 2.1207 |
| (0.5, 0.333, −0.167) | 0.1941 | 0.3030 | 0.3224 | 2.0922 | 2.1241 | 2.1445 |
| (0.5, 0.333, 0.167) | 0.1128 | 0.3009 | 0.3221 | 2.0975 | 2.1137 | 2.1447 |
| (0.333, 0, 0.167) | 0.1143 | 0.2684 | 0.2930 | 2.0715 | 2.0972 | 2.1100 |
| (0.167, 0.333, 0.167) | 0.1607 | 0.3055 | 0.3215 | 2.0782 | 2.1008 | 2.1137 |
| (0.333, −0.333, 0.333) | 0.2247 | 0.2824 | 0.3056 | 2.0726 | 2.1285 | 2.1339 |
| (0.167, −0.333, 0.167) | 0.2100 | 0.2914 | 0.3023 | 2.0729 | 2.1021 | 2.1209 |
| (0.333, −0.167, −0.167) | 0.0708 | 0.2694 | 0.3043 | 2.0730 | 2.1055 | 2.1159 |
| (0, 0.5, 0) | 0.1711 | 0.2670 | 0.2872 | 2.0735 | 2.0954 | 2.1116 |
| (0.5, 0, 0.167) | 0.1468 | 0.2804 | 0.3077 | 2.0737 | 2.1065 | 2.1157 |
| (0.333, 0.167, −0.167) | 0.2074 | 0.2443 | 0.2726 | 2.0738 | 2.1075 | 2.1206 |
| (0.333, 0, 0) | 0.1721 | 0.2486 | 0.2721 | 2.0741 | 2.0970 | 2.1064 |
| (0.333, 0.333, −0.333) | 0.2374 | 0.2812 | 0.3031 | 2.0744 | 2.1190 | 2.1404 |
| (0.333, −0.167, 0.167) | 0.1836 | 0.2367 | 0.2540 | 2.0745 | 2.1066 | 2.1202 |
| (0.167, 0.333, −0.167) | 0.2016 | 0.2625 | 0.2869 | 2.0746 | 2.1099 | 2.1174 |
| (0, 0.5, 0.167) | 0.1959 | 0.2885 | 0.2915 | 2.0749 | 2.0991 | 2.1144 |
| (0.333, −0.333, −0.333) | 0.1653 | 0.2859 | 0.3024 | 2.0750 | 2.1143 | 2.1386 |
| (0.167, 0.333, 0) | 0.1444 | 0.2892 | 0.3050 | 2.0765 | 2.0997 | 2.1157 |
| (0.5, 0.333, −0.333) | 0.2411 | 0.2786 | 0.3078 | 2.0767 | 2.1269 | 2.1487 |
| (0.333, −0.167, 0) | 0.1426 | 0.2604 | 0.2841 | 2.0782 | 2.1053 | 2.1137 |
| (0.5, 0.167, −0.167) | 0.2023 | 0.2436 | 0.2668 | 2.0792 | 2.1165 | 2.1259 |
| (0.167, 0.5, 0) | 0.1760 | 0.3006 | 0.3138 | 2.0797 | 2.1025 | 2.1183 |
| (0.167, 0.5, −0.167) | 0.1864 | 0.3093 | 0.3127 | 2.0797 | 2.1086 | 2.1215 |
| (0.5, 0.333, 0.333) | 0.1654 | 0.2903 | 0.3051 | 2.0809 | 2.1158 | 2.1510 |
| (0.167, 0.5, 0.167) | 0.2188 | 0.3066 | 0.3091 | 2.0817 | 2.1057 | 2.1205 |
| (0.333, 0.167, 0) | 0.1132 | 0.2772 | 0.3106 | 2.0817 | 2.1014 | 2.1201 |
| (0.5, 0, 0) | 0.1835 | 0.2578 | 0.2879 | 2.0822 | 2.1051 | 2.1110 |
| (0.333, 0.333, −0.167) | 0.1943 | 0.2807 | 0.3052 | 2.0876 | 2.1163 | 2.1369 |
| (0.5, 0.167, 0) | 0.1315 | 0.2747 | 0.3024 | 2.0884 | 2.1114 | 2.1232 |

BoltzTraP2 returned 0.3609 eV for the valence band's top and 2.0323 eV for the conduction band's bottom. Their difference is a gap of 1.671 eV, against 1.125 eV in the run that relaxed the cell, which had rVV10 and other settings, and no Hubbard term. The gap is left as it is, with no hybrid's correction.

A series can swing between its points, so 40 further k-points beside the edges were calculated and kept out of the fit:

| k | V1 calculated | V1 fitted | C1 calculated | C1 fitted |
| --- | --- | --- | --- | --- |
| (0.005, −0.012, −0.007) | 0.2384 | 0.2383 | 2.0338 | 2.0339 |
| (−0.026, −0.009, 0.019) | 0.2382 | 0.2384 | 2.0344 | 2.0345 |
| (−0.016, 0.032, −0.047) | 0.2377 | 0.2390 | 2.0347 | 2.0350 |
| (−0.068, 0.059, 0.038) | 0.2434 | 0.2436 | 2.0371 | 2.0374 |
| (0.005, −0.012, 0.159) | 0.2445 | 0.2446 | 2.0383 | 2.0384 |
| (−0.026, −0.009, 0.185) | 0.2440 | 0.2442 | 2.0398 | 2.0393 |
| (−0.016, 0.032, 0.12) | 0.2509 | 0.2500 | 2.0373 | 2.0375 |
| (−0.068, 0.059, 0.205) | 0.2553 | 0.2555 | 2.0422 | 2.0416 |
| (0.005, −0.012, 0.326) | 0.2133 | 0.2128 | 2.0376 | 2.0376 |
| (−0.026, −0.009, 0.352) | 0.2163 | 0.2146 | 2.0364 | 2.0362 |
| (−0.016, 0.032, 0.286) | 0.2318 | 0.2316 | 2.0396 | 2.0392 |
| (−0.068, 0.059, 0.371) | 0.2293 | 0.2288 | 2.0368 | 2.0366 |
| (0.005, −0.012, 0.493) | 0.2248 | 0.2247 | 2.0323 | 2.0324 |
| (−0.026, −0.009, −0.481) | 0.2247 | 0.2248 | 2.0326 | 2.0327 |
| (−0.016, 0.032, 0.453) | 0.2250 | 0.2253 | 2.0332 | 2.0332 |
| (−0.068, 0.059, −0.462) | 0.2246 | 0.2228 | 2.0337 | 2.0339 |
| (0.005, 0.488, 0.493) | 0.3486 | 0.3486 | 2.0511 | 2.0510 |
| (−0.026, 0.491, −0.481) | 0.3482 | 0.3481 | 2.0514 | 2.0514 |
| (−0.016, −0.468, 0.453) | 0.3439 | 0.3438 | 2.0521 | 2.0521 |
| (−0.068, −0.441, −0.462) | 0.3429 | 0.3434 | 2.0535 | 2.0535 |
| (0.171, −0.012, 0.493) | 0.2516 | 0.2509 | 2.0361 | 2.0360 |
| (0.14, −0.009, −0.481) | 0.2439 | 0.2440 | 2.0344 | 2.0344 |
| (0.15, 0.032, 0.453) | 0.2424 | 0.2424 | 2.0385 | 2.0384 |
| (0.099, 0.059, −0.462) | 0.2396 | 0.2384 | 2.0355 | 2.0355 |
| (0.338, 0.488, −0.007) | 0.3478 | 0.3481 | 2.0943 | 2.0942 |
| (0.307, 0.491, 0.019) | 0.3424 | 0.3425 | 2.0920 | 2.0919 |
| (0.317, −0.468, −0.047) | 0.3516 | 0.3509 | 2.0914 | 2.0917 |
| (0.265, −0.441, 0.038) | 0.3421 | 0.3401 | 2.0865 | 2.0867 |
| (−0.495, −0.012, 0.493) | 0.3594 | 0.3594 | 2.0443 | 2.0444 |
| (0.474, −0.009, −0.481) | 0.3579 | 0.3578 | 2.0443 | 2.0443 |
| (0.484, 0.032, 0.453) | 0.3564 | 0.3566 | 2.0462 | 2.0462 |
| (0.432, 0.059, −0.462) | 0.3446 | 0.3451 | 2.0460 | 2.0459 |
| (−0.495, 0.488, −0.007) | 0.3609 | 0.3608 | 2.1011 | 2.1012 |
| (0.474, 0.491, 0.019) | 0.3603 | 0.3602 | 2.1011 | 2.1011 |
| (0.484, −0.468, −0.047) | 0.3582 | 0.3580 | 2.1011 | 2.1012 |
| (0.432, −0.441, 0.038) | 0.3582 | 0.3574 | 2.0990 | 2.0992 |
| (−0.495, 0.488, 0.159) | 0.3518 | 0.3519 | 2.1004 | 2.1004 |
| (0.474, 0.491, 0.185) | 0.3496 | 0.3501 | 2.0994 | 2.0993 |
| (0.484, −0.468, 0.12) | 0.3575 | 0.3570 | 2.1004 | 2.1005 |
| (0.432, −0.441, 0.205) | 0.3514 | 0.3498 | 2.0954 | 2.0954 |

Over all the bands, weighted by how near each level is to its edge, the root mean square miss is 1.4 meV. The series doesn't overshoot the calculated edges.

### Valleys and band edges

A valley is a minimum of a band's distance from the gap. Minima with a barrier of under 15 meV between them count as one valley, which is placed at a point of symmetry if it holds one, and its depth is that of its lowest point. These lie within 0.3 eV of their edge. Copies are those that symmetry makes, less any that are joined in that way, and more copies or bands hold more carriers at the same energy. Each band here holds one electron to a cell, since the two spins are counted apart.

| Carriers | k | Depth (eV) | Copies | Bands |
| --- | --- | --- | --- | --- |
| holes | (0.5, 0.5, 0) | 0.000 | 1 | 2 |
| holes | (0.5, 0, 0.5) | 0.001 | 1 | 1 |
| holes | (0.5, 0.5, 0.5) | 0.094 | 1 | 1 |
| holes | (0, 0.5, 0.5) | 0.122 | 1 | 1 |
| holes | (0, 0.5, 0.5) | 0.166 | 1 | 1 |
| holes | (0, 0.5, 0.5) | 0.184 | 1 | 1 |
| holes | (0, 0.5, 0.5) | 0.286 | 1 | 1 |
| electrons | (0, 0, 0.5) | 0.000 | 1 | 1 |
| electrons | (0, 0, 0.5) | 0.038 | 1 | 1 |
| electrons | (0, 0, 0.5) | 0.059 | 1 | 1 |
| electrons | (0, 0, 0.5) | 0.105 | 1 | 1 |
| electrons | (0, 0, 0) | 0.223 | 1 | 1 |

The highest valence band is 0.17 eV wide among the calculated points, and the lowest conduction band 0.07 eV.

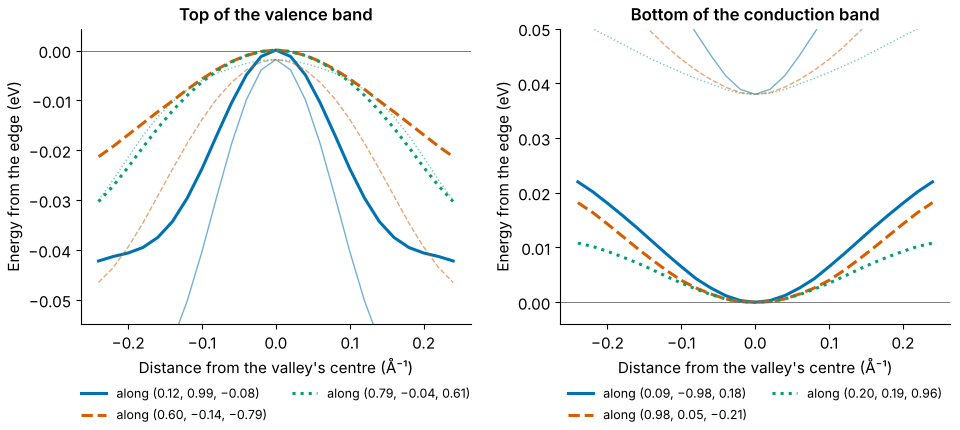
The interpolated bands of ScTl8FeBr12Cl2 (S921) near each edge, in r²SCAN+U, along the three principal axes of that side's conductivity. Thick lines are the band at the edge, and thin ones any of the next three that come into view. The two panels have their own scales.

The band at the holes' edge, in eV from that edge, through k = (0.5, 0.5, 0):

| Distance (Å⁻¹) | Along (0.12, 0.99, −0.08) | Along (0.60, −0.14, −0.79) | Along (0.79, −0.04, 0.61) |
| --- | --- | --- | --- |
| −0.24 | −0.0422 | −0.0213 | −0.0303 |
| −0.22 | −0.0413 | −0.0192 | −0.0271 |
| −0.20 | −0.0406 | −0.0169 | −0.0234 |
| −0.18 | −0.0395 | −0.0146 | −0.0194 |
| −0.16 | −0.0375 | −0.0123 | −0.0156 |
| −0.14 | −0.0343 | −0.0101 | −0.0121 |
| −0.12 | −0.0296 | −0.0078 | −0.0090 |
| −0.10 | −0.0237 | −0.0057 | −0.0063 |
| −0.08 | −0.0170 | −0.0038 | −0.0041 |
| −0.06 | −0.0105 | −0.0022 | −0.0023 |
| −0.04 | −0.0049 | −0.0010 | −0.0010 |
| −0.02 | −0.0012 | −0.0002 | −0.0002 |
| 0.00 | 0.0001 | 0.0001 | 0.0001 |
| 0.02 | −0.0012 | −0.0002 | −0.0002 |
| 0.04 | −0.0049 | −0.0010 | −0.0010 |
| 0.06 | −0.0105 | −0.0022 | −0.0023 |
| 0.08 | −0.0170 | −0.0038 | −0.0041 |
| 0.10 | −0.0237 | −0.0057 | −0.0063 |
| 0.12 | −0.0296 | −0.0078 | −0.0090 |
| 0.14 | −0.0343 | −0.0101 | −0.0121 |
| 0.16 | −0.0375 | −0.0123 | −0.0156 |
| 0.18 | −0.0395 | −0.0146 | −0.0194 |
| 0.20 | −0.0406 | −0.0169 | −0.0234 |
| 0.22 | −0.0413 | −0.0192 | −0.0271 |
| 0.24 | −0.0422 | −0.0213 | −0.0303 |

Its rise is its mean move away from the gap at ±0.04 Å⁻¹, and a parabola has m/mₑ = 3.81 eV Å² × k² over that rise. These masses are the fitted series' at this one point, and the next section's average over all the warm carriers. A rise that is smaller than the fit's miss of 1.4 meV gives only a rough one.

| Along | Rise (meV) | Mass (mₑ) |
| --- | --- | --- |
| (0.12, 0.99, −0.08) | 5.00 | 1.2 |
| (0.60, −0.14, −0.79) | 1.10 | 5.5 |
| (0.79, −0.04, 0.61) | 1.10 | 5.5 |

The band at the electrons' edge, in eV from that edge, through k = (0, 0, 0.5):

| Distance (Å⁻¹) | Along (0.09, −0.98, 0.18) | Along (0.98, 0.05, −0.21) | Along (0.20, 0.19, 0.96) |
| --- | --- | --- | --- |
| −0.24 | 0.0220 | 0.0182 | 0.0108 |
| −0.22 | 0.0202 | 0.0164 | 0.0102 |
| −0.20 | 0.0181 | 0.0143 | 0.0093 |
| −0.18 | 0.0159 | 0.0121 | 0.0083 |
| −0.16 | 0.0136 | 0.0099 | 0.0072 |
| −0.14 | 0.0112 | 0.0078 | 0.0060 |
| −0.12 | 0.0088 | 0.0058 | 0.0047 |
| −0.10 | 0.0065 | 0.0040 | 0.0035 |
| −0.08 | 0.0043 | 0.0026 | 0.0024 |
| −0.06 | 0.0026 | 0.0015 | 0.0014 |
| −0.04 | 0.0012 | 0.0006 | 0.0006 |
| −0.02 | 0.0003 | 0.0001 | 0.0001 |
| 0.00 | 0.0000 | 0.0000 | 0.0000 |
| 0.02 | 0.0003 | 0.0001 | 0.0001 |
| 0.04 | 0.0012 | 0.0006 | 0.0006 |
| 0.06 | 0.0026 | 0.0015 | 0.0014 |
| 0.08 | 0.0043 | 0.0026 | 0.0024 |
| 0.10 | 0.0065 | 0.0040 | 0.0035 |
| 0.12 | 0.0088 | 0.0058 | 0.0047 |
| 0.14 | 0.0112 | 0.0078 | 0.0060 |
| 0.16 | 0.0136 | 0.0099 | 0.0072 |
| 0.18 | 0.0159 | 0.0121 | 0.0083 |
| 0.20 | 0.0181 | 0.0143 | 0.0093 |
| 0.22 | 0.0202 | 0.0164 | 0.0102 |
| 0.24 | 0.0220 | 0.0182 | 0.0108 |

Its rises and masses are found in the same way. A rise that is smaller than the fit's miss gives only a rough mass.

| Along | Rise (meV) | Mass (mₑ) |
| --- | --- | --- |
| (0.09, −0.98, 0.18) | 1.20 | 5.1 |
| (0.98, 0.05, −0.21) | 0.60 | 10 |
| (0.20, 0.19, 0.96) | 0.60 | 10 |

### Effective masses

The mass that counts for conduction averages over every valley and band that the carriers occupy. With one time τ between collisions, σ = ne²τ/m, so the calculated σ/τ and n give the tensor 1/m without any knowledge of τ.

For holes at 300 K, BoltzTraP2 returned these densities and conductivities, with σ/τ in 10¹⁶ S/(m s):

| Fermi level into the band (eV) | Holes per cm³ | xx | xy | xz | yy | yz | zz |
| --- | --- | --- | --- | --- | --- | --- | --- |
| −0.270 | 1.06×10¹⁶ | 0.0035 | 0.0009 | −0.0008 | 0.0117 | −0.0006 | 0.0038 |
| −0.250 | 2.30×10¹⁶ | 0.0076 | 0.0021 | −0.0017 | 0.0254 | −0.0013 | 0.0083 |
| −0.230 | 5.00×10¹⁶ | 0.0166 | 0.0044 | −0.0037 | 0.0552 | −0.0027 | 0.0180 |
| −0.210 | 1.08×10¹⁷ | 0.0359 | 0.0096 | −0.0080 | 0.1196 | −0.0058 | 0.0391 |
| −0.190 | 2.35×10¹⁷ | 0.0779 | 0.0209 | −0.0173 | 0.2592 | −0.0126 | 0.0848 |
| −0.170 | 5.09×10¹⁷ | 0.1688 | 0.0452 | −0.0374 | 0.5616 | −0.0274 | 0.1837 |
| −0.150 | 1.10×10¹⁸ | 0.3655 | 0.0979 | −0.0811 | 1.2164 | −0.0593 | 0.3979 |
| −0.130 | 2.39×10¹⁸ | 0.7911 | 0.2118 | −0.1756 | 2.6326 | −0.1281 | 0.8612 |
| −0.110 | 5.16×10¹⁸ | 1.7090 | 0.4572 | −0.3793 | 5.6872 | −0.2760 | 1.8604 |
| −0.090 | 1.11×10¹⁹ | 3.6776 | 0.9823 | −0.8162 | 12.2381 | −0.5906 | 4.0035 |
| −0.070 | 2.39×10¹⁹ | 7.8480 | 2.0891 | −1.7424 | 26.1174 | −1.2449 | 8.5449 |
| −0.050 | 5.06×10¹⁹ | 16.4626 | 4.3511 | −3.6569 | 54.7890 | −2.5430 | 17.9298 |

Between those rows, the 1.0×10¹⁷ holes per cm³ of a net doping of 10¹⁷ have this σ/τ, in the same unit:

```
    0.033177     0.008891    -0.007360
    0.008891     0.110405    -0.005393
   -0.007360    -0.005393     0.036100
```

Dividing by ne²/mₑ = 0.2818, also in that unit, gives 1/m in 1/mₑ:

```
    0.11774     0.03155    -0.02612
    0.03155     0.39179    -0.01914
   -0.02612    -0.01914     0.12811
```

Its principal masses are 2.5 along (0.12, 0.99, −0.08), 6.9 along (−0.60, 0.14, 0.79) and 10 along (0.79, −0.04, 0.61). The conductivity mass of grains side by side is their harmonic mean, 4.70 mₑ. The Fermi level lies 0.212 eV from the edge, inside the gap, where one parabolic band of free electrons would hold 6.87×10¹⁵ per cm³. The density-of-states mass is therefore (1.00×10¹⁷/6.87×10¹⁵)^(2/3) = 5.96 mₑ.

With four different tenths of the k-points left out of the fit, though never the two at the edges, the conductivity mass is 4.833, 4.669, 4.818 and 4.783. Its largest change, 0.13 mₑ, is taken as the error from the sampling.

For electrons at 300 K, BoltzTraP2 returned these densities and conductivities, with σ/τ in 10¹⁶ S/(m s):

| Fermi level into the band (eV) | Electrons per cm³ | xx | xy | xz | yy | yz | zz |
| --- | --- | --- | --- | --- | --- | --- | --- |
| −0.281 | 1.10×10¹⁶ | 0.0012 | 0.0000 | −0.0001 | 0.0014 | −0.0001 | 0.0009 |
| −0.261 | 2.38×10¹⁶ | 0.0025 | −0.0001 | −0.0001 | 0.0030 | −0.0002 | 0.0020 |
| −0.241 | 5.16×10¹⁶ | 0.0055 | −0.0002 | −0.0002 | 0.0066 | −0.0005 | 0.0043 |
| −0.221 | 1.12×10¹⁷ | 0.0118 | −0.0003 | −0.0005 | 0.0143 | −0.0010 | 0.0093 |
| −0.201 | 2.43×10¹⁷ | 0.0256 | −0.0007 | −0.0011 | 0.0310 | −0.0022 | 0.0201 |
| −0.181 | 5.26×10¹⁷ | 0.0555 | −0.0015 | −0.0025 | 0.0671 | −0.0047 | 0.0435 |
| −0.161 | 1.14×10¹⁸ | 0.1203 | −0.0033 | −0.0053 | 0.1453 | −0.0103 | 0.0941 |
| −0.141 | 2.47×10¹⁸ | 0.2604 | −0.0073 | −0.0115 | 0.3144 | −0.0222 | 0.2037 |
| −0.121 | 5.34×10¹⁸ | 0.5628 | −0.0159 | −0.0248 | 0.6793 | −0.0479 | 0.4401 |
| −0.101 | 1.15×10¹⁹ | 1.2125 | −0.0349 | −0.0532 | 1.4620 | −0.1028 | 0.9472 |
| −0.081 | 2.48×10¹⁹ | 2.5940 | −0.0776 | −0.1127 | 3.1207 | −0.2180 | 2.0217 |
| −0.061 | 5.29×10¹⁹ | 5.4688 | −0.1766 | −0.2326 | 6.5486 | −0.4511 | 4.2412 |

Between those rows, the 1.0×10¹⁷ electrons per cm³ of a net doping of 10¹⁷ have this σ/τ, in the same unit:

```
    0.010560    -0.000293    -0.000468
   -0.000293     0.012759    -0.000902
   -0.000468    -0.000902     0.008267
```

Dividing by ne²/mₑ = 0.2818, also in that unit, gives 1/m in 1/mₑ:

```
    0.03747    -0.00104    -0.00166
   -0.00104     0.04528    -0.00320
   -0.00166    -0.00320     0.02934
```

Its principal masses are 22 along (−0.08, 0.98, −0.18), 26 along (0.98, 0.05, −0.21) and over 30 along (0.20, 0.19, 0.96). The conductivity mass of grains side by side is their harmonic mean, 26.8 mₑ. The Fermi level lies 0.224 eV from the edge, inside the gap, where one parabolic band of free electrons would hold 4.27×10¹⁵ per cm³. The density-of-states mass is therefore (1.00×10¹⁷/4.27×10¹⁵)^(2/3) = 8.18 mₑ.

With four different tenths of the k-points left out of the fit, though never the two at the edges, the conductivity mass is 27.03, 27.15, 26.85 and 26.83. Its largest change, 0.39 mₑ, is taken as the error from the sampling. BoltzTraP2's four fits and sums, for both carriers, took 18 s on 4 CPUs (AMD EPYC).

Hotter carriers reach further from the edge, where a band is no longer a parabola and other valleys begin:

| Carriers | T (K) | Lightest | Middle | Heaviest | Conductivity mass | Density-of-states mass |
| --- | --- | --- | --- | --- | --- | --- |
| holes | 300 | 2.52 | 6.91 | 10.4 | 4.70 | 5.96 |
| holes | 600 | 4.24 | 9.84 | 17.0 | 7.56 | 5.60 |
| holes | 900 | 5.70 | 11.4 | 22.8 | 9.78 | 5.16 |
| electrons | 300 | 21.8 | 26.5 | over 30 | 26.8 | 8.18 |
| electrons | 600 | over 30 | over 30 | over 30 | over 30 | 7.29 |
| electrons | 900 | over 30 | over 30 | over 30 | over 30 | 6.30 |

### The undoped crystal

A band holds carriers as N = 2(m kT/2πħ²)^(3/2) levels at its edge would, with m the density-of-states mass above. Heat then excites nᵢ = √(N_c N_v) exp(−E_g/2kT) of each kind. The gap is 1.671 eV, as these bands have it, and is kept at its value for atoms at rest.

| T (K) | N_c (per cm³) | N_v (per cm³) | E_g/2kT | nᵢ (per cm³) | Fermi level above the valence top (eV) |
| --- | --- | --- | --- | --- | --- |
| 300 | 5.87×10²⁰ | 3.65×10²⁰ | 32.33 | 4.23×10⁶ | 0.830 |
| 600 | 1.40×10²¹ | 9.40×10²⁰ | 16.16 | 1.10×10¹⁴ | 0.825 |
| 900 | 2.06×10²¹ | 1.53×10²¹ | 10.78 | 3.71×10¹⁶ | 0.824 |

### Limits

A mass's error bar is its largest change when a tenth of the k-points is left out of the fit. That covers the sampling alone, and not the functional or the model. Spin–orbit coupling is left out of S921, though heavy elements make up much of a band edge in the run that relaxed the cell, so that side's mass is uncertain. Any open shell's filling is the one in which the run settled, and wasn't compared with others. No Boltzmann mobility is given. Moments that heat has disordered would scatter the carriers and change their bands, which this calculation leaves out. Whether the crystal can be doped is a question for its defects.

## Thermoelectric transport in ScTl8FeBr12Cl2 (S921)

The bands are VASP's, in r²SCAN, with a Hubbard U where the polymorph has one.

The values are those of state S921, which stands for the polymorph. The bands, and any rates of scattering, are those of the calculation of the carriers.

### From the bands alone

The Seebeck coefficient S is the mean entropy that a carrier takes with it, over its charge. It depends on how the time between collisions changes with energy, and not on its size, so with few carriers, all of one kind, the bands nearly settle it. Rigid bands are filled to each doping. Two simple models show how much it hangs on the scattering: one time for all carriers, and a rate in proportion to the density of states, as sound waves give. σ/τ is the conductivity for each second of that one time. A mean S is tr(σS)/tr σ, in which each direction counts by its conductivity, so off-diagonal terms can put it outside the three entries shown. The second model's rate can turn the sign of S, which is that model's doing and no prediction. Where heat excites about as many carriers as the doping gives, electrons and holes cancel in S, which then hangs on the gap and on the ratio of their times.

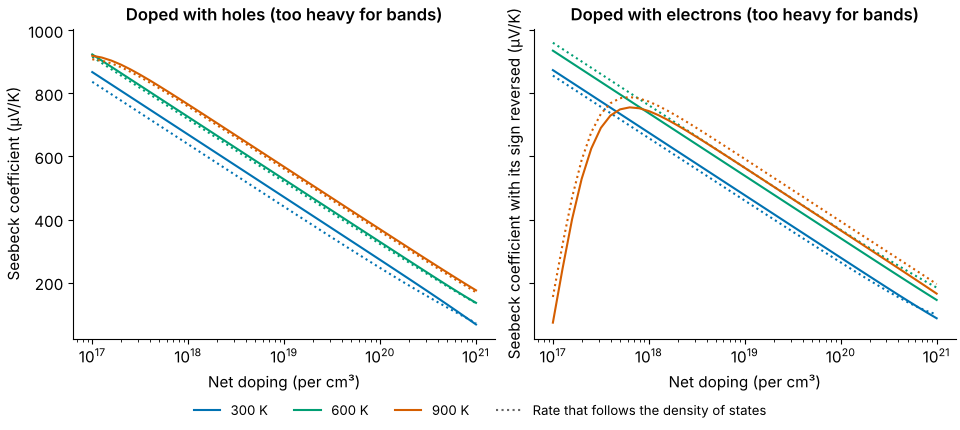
The Seebeck coefficient of ScTl8FeBr12Cl2 (S921) from its bands alone, for grains side by side. Solid lines give every carrier the same time between collisions, and dotted ones a rate of scattering in proportion to the density of states. Where the carriers are too heavy for bands, the values are only formal.

With holes, which are too heavy for band transport, so that these are formal values, BoltzTraP2's sums give the following, with S in μV/K:

| T (K) | Net doping per cm³ | Fermi level into the band (eV) | S xx | S yy | S zz | Mean S | Mean S in the second model | σ/τ (S/(m s)) |
| --- | --- | --- | --- | --- | --- | --- | --- | --- |
| 300 | 10¹⁷ | −0.212 | +868 | +868 | +873 | +868 | +837 | 5.99×10¹⁴ |
| 300 | 3×10¹⁷ | −0.184 | +773 | +773 | +778 | +773 | +742 | 1.80×10¹⁵ |
| 300 | 10¹⁸ | −0.153 | +669 | +670 | +674 | +669 | +639 | 5.99×10¹⁵ |
| 300 | 3×10¹⁸ | −0.124 | +575 | +575 | +580 | +575 | +544 | 1.79×10¹⁶ |
| 300 | 10¹⁹ | −0.093 | +471 | +471 | +476 | +471 | +441 | 5.97×10¹⁶ |
| 300 | 3×10¹⁹ | −0.064 | +376 | +376 | +381 | +376 | +347 | 1.78×10¹⁷ |
| 300 | 10²⁰ | −0.031 | +272 | +272 | +278 | +272 | +247 | 5.75×10¹⁷ |
| 300 | 3×10²⁰ | +0.001 | +176 | +176 | +183 | +176 | +159 | 1.59×10¹⁸ |
| 300 | 10²¹ | +0.049 | +65 | +64 | +81 | +67 | +71 | 3.92×10¹⁸ |
| 600 | 10¹⁷ | −0.473 | +911 | +914 | +955 | +924 | +916 | 3.73×10¹⁴ |
| 600 | 3×10¹⁷ | −0.416 | +817 | +819 | +860 | +829 | +822 | 1.12×10¹⁵ |
| 600 | 10¹⁸ | −0.354 | +713 | +716 | +757 | +726 | +718 | 3.73×10¹⁵ |
| 600 | 3×10¹⁸ | −0.297 | +618 | +621 | +662 | +631 | +623 | 1.12×10¹⁶ |
| 600 | 10¹⁹ | −0.235 | +515 | +517 | +558 | +527 | +520 | 3.72×10¹⁶ |
| 600 | 3×10¹⁹ | −0.177 | +420 | +422 | +464 | +432 | +425 | 1.11×10¹⁷ |
| 600 | 10²⁰ | −0.114 | +316 | +318 | +361 | +329 | +322 | 3.63×10¹⁷ |
| 600 | 3×10²⁰ | −0.052 | +220 | +222 | +269 | +235 | +230 | 1.04×10¹⁸ |
| 600 | 10²¹ | +0.026 | +114 | +116 | +178 | +136 | +135 | 2.91×10¹⁸ |
| 900 | 10¹⁷ | −0.738 | +845 | +909 | +968 | +920 | +908 | 3.29×10¹⁴ |
| 900 | 3×10¹⁷ | −0.661 | +840 | +845 | +902 | +863 | +856 | 8.79×10¹⁴ |
| 900 | 10¹⁸ | −0.568 | +749 | +745 | +802 | +765 | +758 | 2.89×10¹⁵ |
| 900 | 3×10¹⁸ | −0.483 | +656 | +651 | +708 | +671 | +664 | 8.64×10¹⁵ |
| 900 | 10¹⁹ | −0.390 | +552 | +547 | +604 | +567 | +560 | 2.88×10¹⁶ |
| 900 | 3×10¹⁹ | −0.304 | +458 | +452 | +510 | +473 | +466 | 8.60×10¹⁶ |
| 900 | 10²⁰ | −0.209 | +354 | +348 | +407 | +369 | +363 | 2.84×10¹⁷ |
| 900 | 3×10²⁰ | −0.120 | +260 | +253 | +313 | +275 | +269 | 8.24×10¹⁷ |
| 900 | 10²¹ | −0.010 | +159 | +149 | +214 | +175 | +169 | 2.48×10¹⁸ |

With four different tenths of the k-points left out of the fit, the mean S at 300 K and 10¹⁹ holes per cm³ is +472.0, +470.0, +471.8 and +471.5.

With electrons, which are too heavy for band transport, so that these are formal values, BoltzTraP2's sums give the following, with S in μV/K:

| T (K) | Net doping per cm³ | Fermi level into the band (eV) | S xx | S yy | S zz | Mean S | Mean S in the second model | σ/τ (S/(m s)) |
| --- | --- | --- | --- | --- | --- | --- | --- | --- |
| 300 | 10¹⁷ | −0.224 | −892 | −871 | −856 | −874 | −857 | 1.05×10¹⁴ |
| 300 | 3×10¹⁷ | −0.196 | −797 | −776 | −762 | −779 | −762 | 3.16×10¹⁴ |
| 300 | 10¹⁸ | −0.165 | −693 | −673 | −658 | −676 | −658 | 1.05×10¹⁵ |
| 300 | 3×10¹⁸ | −0.136 | −599 | −578 | −563 | −581 | −564 | 3.15×10¹⁵ |
| 300 | 10¹⁹ | −0.105 | −495 | −474 | −460 | −477 | −460 | 1.05×10¹⁶ |
| 300 | 3×10¹⁹ | −0.076 | −401 | −380 | −364 | −383 | −366 | 3.11×10¹⁶ |
| 300 | 10²⁰ | −0.044 | −298 | −276 | −259 | −279 | −264 | 1.00×10¹⁷ |
| 300 | 3×10²⁰ | −0.013 | −205 | −183 | −161 | −185 | −175 | 2.71×10¹⁷ |
| 300 | 10²¹ | +0.029 | −111 | −88 | −44 | −87 | −99 | 6.51×10¹⁷ |
| 600 | 10¹⁷ | −0.493 | −959 | −934 | −896 | −936 | −961 | 5.74×10¹³ |
| 600 | 3×10¹⁷ | −0.437 | −864 | −839 | −801 | −841 | −866 | 1.72×10¹⁴ |
| 600 | 10¹⁸ | −0.374 | −760 | −735 | −697 | −737 | −762 | 5.74×10¹⁴ |
| 600 | 3×10¹⁸ | −0.318 | −666 | −641 | −602 | −643 | −668 | 1.72×10¹⁵ |
| 600 | 10¹⁹ | −0.255 | −562 | −537 | −499 | −539 | −564 | 5.73×10¹⁵ |
| 600 | 3×10¹⁹ | −0.198 | −467 | −442 | −404 | −444 | −470 | 1.71×10¹⁶ |
| 600 | 10²⁰ | −0.135 | −364 | −339 | −299 | −341 | −367 | 5.60×10¹⁶ |
| 600 | 3×10²⁰ | −0.075 | −270 | −244 | −202 | −246 | −276 | 1.60×10¹⁷ |
| 600 | 10²¹ | −0.001 | −169 | −142 | −90 | −145 | −184 | 4.54×10¹⁷ |
| 900 | 10¹⁷ | −0.761 | −534 | +99 | +210 | −73 | −154 | 8.40×10¹³ |
| 900 | 3×10¹⁷ | −0.684 | −811 | −603 | −534 | −678 | −724 | 1.45×10¹⁴ |
| 900 | 10¹⁸ | −0.592 | −776 | −732 | −691 | −744 | −774 | 4.39×10¹⁴ |
| 900 | 3×10¹⁸ | −0.507 | −687 | −661 | −623 | −666 | −694 | 1.31×10¹⁵ |
| 900 | 10¹⁹ | −0.413 | −584 | −560 | −522 | −564 | −592 | 4.34×10¹⁵ |
| 900 | 3×10¹⁹ | −0.327 | −489 | −465 | −427 | −469 | −498 | 1.30×10¹⁶ |
| 900 | 10²⁰ | −0.233 | −385 | −361 | −322 | −365 | −394 | 4.28×10¹⁶ |
| 900 | 3×10²⁰ | −0.144 | −290 | −266 | −226 | −270 | −300 | 1.24×10¹⁷ |
| 900 | 10²¹ | −0.036 | −184 | −160 | −116 | −165 | −195 | 3.74×10¹⁷ |

With four different tenths of the k-points left out of the fit, the mean S at 300 K and 10¹⁹ electrons per cm³ is −477.7, −478.0, −477.0 and −477.1.

### Limits

The error bar on a Seebeck coefficient from the bands alone is its largest change when a tenth of the k-points is left out of the fit. That covers the sampling alone, and not the functional or the model. Spin–orbit coupling is left out of S921, though heavy elements make up much of a band edge in the run that relaxed the cell, so that side's mass is uncertain. U − J is 2.5 eV on Fe d, as fixed by matching HSE06's moment in this compound. The moments were started parallel, which needn't be the lowest order, and the cell ended with 5.0 μB. That state is kept at every temperature. That parts the two spins' edges by 1 meV for holes and over 1.2 eV for electrons. Once heat disorders the moments both spins would count alike, which can double a band's effective density of states and add up to (k/e) ln 2 to the size of its Seebeck coefficient. Any open shell's filling is the one in which the run settled, and wasn't compared with others. No power factor is given. Moments that heat has disordered would scatter the carriers and change their bands, which this calculation leaves out. The holes are so heavy that they may hop, and the Seebeck coefficient of a band then doesn't apply. The electrons are so heavy that they may hop, and the Seebeck coefficient of a band then doesn't apply. The bands are taken as rigid, and as they are at 0 K. Whether the crystal can be doped so far, or survives these temperatures, isn't decided here.
